# Simulated properties of Nb2V6SnO21, polymorph S2389 (part 3 of 4)

The nominal charges in Nb2V6SnO21 are Nb +5, V +5, Sn +2 and O -2. A structure search gave the polymorphs and their orderings their names. “The learned potential” is the interatomic potential of that search. PET-MAD and PET-OMat are open learned potentials, and are named wherever they're used. Our DFT code, like VASP, is a plane-wave DFT code. These logs supplement a report on the compound, whose other calculations supply the inputs that aren't derived here.

S2389, an ordered state, as relaxed in r²SCAN+rVV10 with no U, in fractional coordinates:
P1; a 9.354, b 9.659, c 10.504, α 87.0, β 67.6, γ 68.3
Nb 0.492 0.668 0.164
Nb 0.520 0.999 0.497
Nb 0.109 0.140 0.813
Nb 0.881 0.198 0.522
V 0.390 0.050 0.228
V 0.883 0.544 0.852
V 0.614 0.285 0.098
V 0.116 0.798 0.484
V 0.392 0.382 0.565
V 0.896 0.859 0.178
V 0.614 0.619 0.439
V 0.489 0.336 0.838
V 0.997 0.835 0.833
V 0.382 0.718 0.888
V 0.611 0.953 0.782
V 0.116 0.469 0.148
Sn 0.001 0.167 0.165
Sn 0.004 0.501 0.500
O 0.497 0.875 0.143
O 0.005 0.955 0.201
O 0.504 0.461 0.189
O 0.002 0.377 0.129
O 0.200 0.119 0.222
O 0.692 0.599 0.993
O 0.806 0.216 0.103
O 0.310 0.741 0.345
O 0.349 0.707 0.065
O 0.864 0.900 0.035
O 0.648 0.629 0.270
O 0.151 0.430 0.295
O 0.499 0.833 0.830
O 0.006 0.990 0.498
O 0.509 0.206 0.474
O 0.007 0.295 0.546
O 0.508 0.794 0.524
O 0.002 0.709 0.459
O 0.212 0.451 0.542
O 0.703 0.919 0.320
O 0.797 0.544 0.457
O 0.314 0.076 0.664
O 0.361 0.038 0.396
O 0.843 0.241 0.363
O 0.656 0.965 0.603
O 0.138 0.762 0.632
O 0.503 0.166 0.163
O 0.990 0.351 0.837
O 0.488 0.544 0.811
O 0.995 0.634 0.870
O 0.498 0.125 0.860
O 0.992 0.037 0.792
O 0.198 0.788 0.868
O 0.680 0.260 0.666
O 0.793 0.886 0.803
O 0.300 0.415 0.011
O 0.348 0.368 0.734
O 0.853 0.582 0.703
O 0.639 0.302 0.934
O 0.155 0.091 0.966
O 0.499 0.504 0.507
O 0.004 0.665 0.164
Nb has 4 or 6 O at 1.81–2.07 Å, not counting any longer bonds; V has 4 or 6 O at 1.65–2.01 Å, not counting any longer bonds; Sn has 6 O at 2.01–2.05 Å.
By those neighbours, the Nb polyhedra share corners with one another and form isolated groups; the V polyhedra share corners with one another and form sheets; no two Sn share an anion. All the bonds between cations and anions together form a three-dimensional network.

A calculation below may use another cell or other axes, or relax the structure again.

## Molecular dynamics of Nb2V6SnO21, polymorph S2389

Classical molecular dynamics in a learned interatomic potential, by velocity Verlet with stochastic rescaling of the velocities and of the cell, which sample the constant-temperature, constant-pressure ensemble. It asks whether the structure survives heat, where it melts, and how its atoms move. The nuclei are classical, which overstates the heat capacity and the expansion of light or stiffly bound atoms near room temperature, and understates their motion. The potential has no explicit electrons or spins. The runs last tens of picoseconds in small boxes, so surviving them shows that nothing happens quickly, and says nothing of slow decomposition.

### The box

Relaxed again in the learned potential, the cell has 60 atoms, with a = 9.362, b = 9.680 and c = 10.549 Å, α = 87.2°, β = 67.5° and γ = 68.4°. Its volume is 13.606 Å³ per atom, 0.7% more than in r²SCAN+rVV10. This is the smallest cell with its shortest edges, and all directions below refer to it.

| Atom | Element | x | y | z |
| --- | --- | --- | --- | --- |
| 1 | O | 0.4981 | 0.8728 | 0.1454 |
| 2 | O | 0.0029 | 0.9565 | 0.1998 |
| 3 | O | 0.5042 | 0.4617 | 0.1904 |
| 4 | O | 0.0017 | 0.3756 | 0.1324 |
| 5 | O | 0.1991 | 0.1173 | 0.2216 |
| 6 | O | 0.6916 | 0.5983 | 0.9939 |
| 7 | O | 0.8058 | 0.2155 | 0.1049 |
| 8 | O | 0.3111 | 0.7409 | 0.3448 |
| 9 | O | 0.3485 | 0.7068 | 0.0675 |
| 10 | O | 0.8623 | 0.9004 | 0.0351 |
| 11 | O | 0.6487 | 0.6276 | 0.2702 |
| 12 | O | 0.1504 | 0.4326 | 0.2956 |
| 13 | O | 0.5002 | 0.8319 | 0.8300 |
| 14 | O | 0.0068 | 0.9903 | 0.4997 |
| 15 | O | 0.5081 | 0.2058 | 0.4727 |
| 16 | O | 0.0046 | 0.2980 | 0.5424 |
| 17 | O | 0.5057 | 0.7971 | 0.5211 |
| 18 | O | 0.0034 | 0.7079 | 0.4609 |
| 19 | O | 0.2104 | 0.4516 | 0.5416 |
| 20 | O | 0.7004 | 0.9207 | 0.3205 |
| 21 | O | 0.7971 | 0.5486 | 0.4569 |
| 22 | O | 0.3147 | 0.0761 | 0.6641 |
| 23 | O | 0.3583 | 0.0392 | 0.3966 |
| 24 | O | 0.8447 | 0.2384 | 0.3625 |
| 25 | O | 0.6561 | 0.9637 | 0.5994 |
| 26 | O | 0.1411 | 0.7611 | 0.6311 |
| 27 | O | 0.5032 | 0.1657 | 0.1640 |
| 28 | O | 0.9917 | 0.3489 | 0.8356 |
| 29 | O | 0.4892 | 0.5447 | 0.8124 |
| 30 | O | 0.9940 | 0.6338 | 0.8693 |
| 31 | O | 0.4974 | 0.1237 | 0.8588 |
| 32 | O | 0.9946 | 0.0365 | 0.7935 |
| 33 | O | 0.2006 | 0.7864 | 0.8702 |
| 34 | O | 0.6825 | 0.2576 | 0.6647 |
| 35 | O | 0.7923 | 0.8867 | 0.7994 |
| 36 | O | 0.2986 | 0.4155 | 0.0123 |
| 37 | O | 0.3462 | 0.3689 | 0.7321 |
| 38 | O | 0.8531 | 0.5801 | 0.7031 |
| 39 | O | 0.6399 | 0.3000 | 0.9360 |
| 40 | O | 0.1548 | 0.0937 | 0.9675 |
| 41 | O | 0.4986 | 0.5045 | 0.5077 |
| 42 | O | 0.0029 | 0.6668 | 0.1634 |
| 43 | V | 0.3888 | 0.0492 | 0.2296 |
| 44 | V | 0.8821 | 0.5427 | 0.8513 |
| 45 | V | 0.6146 | 0.2836 | 0.0997 |
| 46 | V | 0.1176 | 0.7981 | 0.4847 |
| 47 | V | 0.3902 | 0.3840 | 0.5644 |
| 48 | V | 0.8947 | 0.8594 | 0.1776 |
| 49 | V | 0.6130 | 0.6205 | 0.4388 |
| 50 | V | 0.4905 | 0.3350 | 0.8366 |
| 51 | V | 0.9980 | 0.8363 | 0.8323 |
| 52 | V | 0.3829 | 0.7171 | 0.8894 |
| 53 | V | 0.6115 | 0.9525 | 0.7790 |
| 54 | V | 0.1154 | 0.4703 | 0.1488 |
| 55 | Nb | 0.4912 | 0.6661 | 0.1639 |
| 56 | Nb | 0.5213 | 0.0016 | 0.4959 |
| 57 | Nb | 0.1115 | 0.1403 | 0.8132 |
| 58 | Nb | 0.8818 | 0.1972 | 0.5207 |
| 59 | Sn | 0.0012 | 0.1668 | 0.1653 |
| 60 | Sn | 0.0029 | 0.5019 | 0.4996 |

It was repeated 2×2×2 times, which gives 480 atoms and a box 16.0 Å wide at its narrowest. The time step was 2 fs, set by the lightest atom.

### Heating until it flows

Three independent runs began at 100 K and were heated at 20 K/ps at zero pressure, with the cell free to change size and shape. The first run's table has every element. Each row is a mean over 2 ps. An element's order is the projection of its 20 strongest Bragg amplitudes on those of the crystal at rest, Re Σ F(hkl) F₀(hkl)* / Σ |F₀(hkl)|². Vibration lowers it gently, and melting takes it to 0. Its move is the mean squared shift, in Å², of its atoms' mean positions since two rows before. The order counts as lost from where its mean over the atoms stays under 0.25, which sliding layers or turning groups can bring about too. The box flows from where every element's move stays over 1.5 Å².

| T (K) | Enthalpy (meV/atom) | V (Å³/atom) | O order | V order | Nb order | Sn order | Mean order | O move | V move | Nb move | Sn move |
| --- | --- | --- | --- | --- | --- | --- | --- | --- | --- | --- | --- |
| 120 | 0.0 | 13.603 | 0.98 | 0.99 | 0.99 | 1.00 | 0.98 | 0.00 | 0.00 | 0.00 | 0.00 |
| 160 | 10.1 | 13.619 | 0.97 | 0.99 | 0.99 | 1.00 | 0.98 | 0.00 | 0.00 | 0.00 | 0.00 |
| 200 | 20.2 | 13.629 | 0.97 | 0.99 | 0.99 | 1.00 | 0.97 | 0.00 | 0.00 | 0.00 | 0.00 |
| 240 | 29.0 | 13.611 | 0.96 | 0.98 | 0.99 | 0.99 | 0.97 | 0.00 | 0.00 | 0.00 | 0.00 |
| 280 | 40.4 | 13.619 | 0.95 | 0.98 | 0.99 | 0.99 | 0.96 | 0.00 | 0.00 | 0.00 | 0.00 |
| 320 | 51.6 | 13.618 | 0.95 | 0.98 | 0.99 | 0.99 | 0.96 | 0.00 | 0.00 | 0.00 | 0.00 |
| 360 | 64.6 | 13.641 | 0.94 | 0.98 | 0.98 | 0.99 | 0.95 | 0.00 | 0.00 | 0.00 | 0.00 |
| 400 | 71.9 | 13.639 | 0.94 | 0.98 | 0.98 | 0.99 | 0.95 | 0.00 | 0.00 | 0.00 | 0.00 |
| 440 | 82.2 | 13.643 | 0.93 | 0.97 | 0.98 | 0.99 | 0.94 | 0.00 | 0.00 | 0.00 | 0.00 |
| 480 | 92.1 | 13.616 | 0.92 | 0.97 | 0.98 | 0.99 | 0.94 | 0.00 | 0.00 | 0.00 | 0.00 |
| 520 | 109.3 | 13.617 | 0.91 | 0.97 | 0.98 | 0.99 | 0.93 | 0.00 | 0.00 | 0.00 | 0.00 |
| 560 | 115.9 | 13.665 | 0.91 | 0.96 | 0.97 | 0.99 | 0.93 | 0.00 | 0.00 | 0.00 | 0.00 |
| 600 | 123.8 | 13.659 | 0.90 | 0.97 | 0.98 | 0.99 | 0.92 | 0.00 | 0.00 | 0.00 | 0.00 |
| 640 | 135.4 | 13.684 | 0.90 | 0.96 | 0.97 | 0.99 | 0.92 | 0.00 | 0.00 | 0.00 | 0.00 |
| 680 | 150.9 | 13.683 | 0.88 | 0.96 | 0.97 | 0.98 | 0.91 | 0.00 | 0.00 | 0.00 | 0.00 |
| 720 | 157.2 | 13.657 | 0.88 | 0.95 | 0.97 | 0.98 | 0.90 | 0.00 | 0.00 | 0.00 | 0.00 |
| 760 | 168.7 | 13.666 | 0.87 | 0.95 | 0.97 | 0.98 | 0.90 | 0.00 | 0.00 | 0.00 | 0.00 |
| 800 | 182.5 | 13.675 | 0.87 | 0.95 | 0.97 | 0.98 | 0.90 | 0.00 | 0.00 | 0.00 | 0.00 |
| 840 | 193.9 | 13.702 | 0.86 | 0.95 | 0.96 | 0.98 | 0.89 | 0.00 | 0.00 | 0.00 | 0.00 |
| 880 | 203.0 | 13.692 | 0.86 | 0.95 | 0.96 | 0.98 | 0.89 | 0.00 | 0.00 | 0.00 | 0.00 |
| 920 | 210.2 | 13.679 | 0.85 | 0.94 | 0.96 | 0.98 | 0.88 | 0.00 | 0.00 | 0.00 | 0.00 |
| 960 | 216.8 | 13.638 | 0.84 | 0.94 | 0.96 | 0.98 | 0.87 | 0.00 | 0.00 | 0.00 | 0.00 |
| 1000 | 232.7 | 13.684 | 0.83 | 0.93 | 0.95 | 0.97 | 0.87 | 0.00 | 0.00 | 0.00 | 0.00 |
| 1040 | 244.8 | 13.675 | 0.83 | 0.93 | 0.95 | 0.97 | 0.86 | 0.00 | 0.00 | 0.00 | 0.00 |
| 1080 | 257.3 | 13.694 | 0.83 | 0.93 | 0.95 | 0.97 | 0.86 | 0.00 | 0.00 | 0.00 | 0.00 |
| 1120 | 260.8 | 13.744 | 0.82 | 0.93 | 0.95 | 0.97 | 0.86 | 0.00 | 0.00 | 0.00 | 0.00 |
| 1160 | 278.1 | 13.698 | 0.81 | 0.92 | 0.94 | 0.97 | 0.85 | 0.00 | 0.00 | 0.00 | 0.00 |
| 1200 | 289.9 | 13.673 | 0.80 | 0.92 | 0.94 | 0.97 | 0.84 | 0.00 | 0.00 | 0.00 | 0.00 |
| 1240 | 297.8 | 13.717 | 0.80 | 0.92 | 0.95 | 0.97 | 0.84 | 0.00 | 0.00 | 0.00 | 0.00 |
| 1280 | 313.3 | 13.710 | 0.79 | 0.91 | 0.94 | 0.97 | 0.83 | 0.00 | 0.00 | 0.00 | 0.00 |
| 1320 | 321.3 | 13.739 | 0.79 | 0.91 | 0.91 | 0.97 | 0.83 | 0.00 | 0.00 | 0.05 | 0.00 |
| 1360 | 333.0 | 13.739 | 0.78 | 0.91 | 0.91 | 0.96 | 0.82 | 0.01 | 0.00 | 0.08 | 0.00 |
| 1400 | 344.2 | 13.758 | 0.78 | 0.91 | 0.90 | 0.97 | 0.82 | 0.00 | 0.00 | 0.01 | 0.00 |
| 1440 | 353.5 | 13.806 | 0.77 | 0.90 | 0.90 | 0.96 | 0.81 | 0.01 | 0.00 | 0.01 | 0.00 |
| 1480 | 363.0 | 13.772 | 0.76 | 0.90 | 0.91 | 0.96 | 0.81 | 0.01 | 0.00 | 0.03 | 0.00 |
| 1520 | 369.4 | 13.754 | 0.76 | 0.90 | 0.92 | 0.96 | 0.81 | 0.01 | 0.00 | 0.08 | 0.00 |
| 1560 | 380.8 | 13.811 | 0.76 | 0.89 | 0.92 | 0.96 | 0.80 | 0.01 | 0.01 | 0.02 | 0.00 |
| 1600 | 395.1 | 13.814 | 0.74 | 0.87 | 0.92 | 0.96 | 0.79 | 0.01 | 0.02 | 0.01 | 0.00 |
| 1640 | 401.2 | 13.699 | 0.74 | 0.89 | 0.92 | 0.96 | 0.79 | 0.01 | 0.01 | 0.01 | 0.00 |
| 1680 | 421.1 | 13.695 | 0.72 | 0.88 | 0.88 | 0.95 | 0.77 | 0.01 | 0.02 | 0.08 | 0.00 |
| 1720 | 444.6 | 13.931 | 0.70 | 0.85 | 0.86 | 0.95 | 0.75 | 0.02 | 0.02 | 0.16 | 0.01 |
| 1760 | 470.3 | 13.862 | 0.69 | 0.85 | 0.85 | 0.95 | 0.74 | 0.02 | 0.02 | 0.10 | 0.01 |
| 1800 | 476.0 | 13.907 | 0.69 | 0.84 | 0.83 | 0.94 | 0.74 | 0.02 | 0.04 | 0.08 | 0.01 |
| 1840 | 469.3 | 13.972 | 0.69 | 0.85 | 0.83 | 0.94 | 0.74 | 0.02 | 0.03 | 0.09 | 0.01 |
| 1880 | 495.4 | 13.989 | 0.65 | 0.80 | 0.81 | 0.94 | 0.70 | 0.06 | 0.08 | 0.10 | 0.02 |
| 1920 | 522.5 | 14.171 | 0.59 | 0.72 | 0.78 | 0.92 | 0.64 | 0.17 | 0.17 | 0.17 | 0.03 |
| 1960 | 576.0 | 14.442 | 0.43 | 0.59 | 0.66 | 0.82 | 0.49 | 0.64 | 0.43 | 0.22 | 0.20 |
| 2000 | 613.1 | 15.069 | 0.25 | 0.43 | 0.46 | 0.61 | 0.31 | 1.57 | 1.07 | 1.12 | 0.96 |
| 2040 | 629.0 | 15.633 | 0.03 | 0.15 | 0.18 | 0.28 | 0.07 | 3.60 | 2.46 | 2.30 | 2.94 |
| 2080 | 670.7 | 16.822 | 0.02 | 0.05 | 0.00 | 0.14 | 0.03 | 7.50 | 5.83 | 4.27 | 7.35 |
| 2120 | 688.5 | 17.188 | 0.01 | 0.02 | 0.02 | 0.03 | 0.01 | 9.38 | 7.24 | 6.57 | 7.48 |
| 2160 | 693.0 | 17.246 | 0.01 | 0.00 | 0.03 | 0.00 | 0.01 | 10.12 | 7.45 | 7.13 | 13.39 |
| 2200 | 708.9 | 17.884 | 0.00 | 0.02 | 0.02 | 0.04 | 0.00 | 10.47 | 7.63 | 6.78 | 17.58 |
| 2240 | 715.9 | 17.927 | -0.01 | -0.01 | 0.01 | 0.02 | -0.01 | 11.68 | 8.35 | 6.90 | 11.24 |

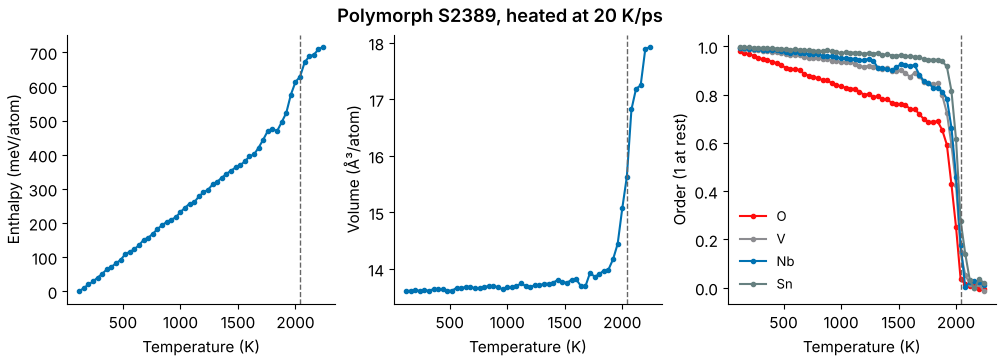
The enthalpy (from the first point), volume and each element's order as polymorph S2389 is heated at 20 K/ps in the learned potential. The dashed line, at 2040 K, is where the order's mean over the atoms falls under 0.25 for good.

Heated at 20 K/ps, the crystal lost its order at about 2040 K and flowed from there. A perfect crystal with no surface superheats at this rate, so it would melt below where it flowed.

Another run, with the order's mean over the atoms, and the least move among the elements:

| T (K) | Enthalpy (meV/atom) | V (Å³/atom) | Mean order | Move |
| --- | --- | --- | --- | --- |
| 120 | 0.0 | 13.630 | 0.99 | 0.00 |
| 160 | 9.4 | 13.617 | 0.98 | 0.00 |
| 200 | 21.3 | 13.627 | 0.97 | 0.00 |
| 240 | 32.1 | 13.627 | 0.97 | 0.00 |
| 280 | 40.4 | 13.631 | 0.96 | 0.00 |
| 320 | 52.9 | 13.681 | 0.96 | 0.00 |
| 360 | 63.1 | 13.654 | 0.95 | 0.00 |
| 400 | 74.3 | 13.648 | 0.95 | 0.00 |
| 440 | 83.9 | 13.659 | 0.94 | 0.00 |
| 480 | 91.9 | 13.682 | 0.94 | 0.00 |
| 520 | 100.5 | 13.692 | 0.94 | 0.00 |
| 560 | 115.4 | 13.658 | 0.93 | 0.00 |
| 600 | 127.7 | 13.607 | 0.92 | 0.00 |
| 640 | 135.8 | 13.624 | 0.92 | 0.00 |
| 680 | 140.8 | 13.670 | 0.91 | 0.00 |
| 720 | 154.6 | 13.633 | 0.90 | 0.00 |
| 760 | 162.4 | 13.632 | 0.90 | 0.00 |
| 800 | 184.6 | 13.638 | 0.89 | 0.00 |
| 840 | 190.0 | 13.690 | 0.89 | 0.00 |
| 880 | 192.1 | 13.716 | 0.89 | 0.00 |
| 920 | 213.5 | 13.690 | 0.88 | 0.00 |
| 960 | 219.3 | 13.680 | 0.88 | 0.00 |
| 1000 | 234.6 | 13.639 | 0.86 | 0.00 |
| 1040 | 250.2 | 13.684 | 0.86 | 0.00 |
| 1080 | 257.9 | 13.739 | 0.85 | 0.00 |
| 1120 | 267.0 | 13.684 | 0.85 | 0.00 |
| 1160 | 277.0 | 13.700 | 0.84 | 0.00 |
| 1200 | 291.0 | 13.703 | 0.83 | 0.00 |
| 1240 | 289.9 | 13.714 | 0.83 | 0.00 |
| 1280 | 303.8 | 13.643 | 0.83 | 0.00 |
| 1320 | 325.5 | 13.739 | 0.83 | 0.00 |
| 1360 | 327.2 | 13.728 | 0.83 | 0.00 |
| 1400 | 348.5 | 13.729 | 0.81 | 0.00 |
| 1440 | 352.6 | 13.764 | 0.82 | 0.00 |
| 1480 | 369.8 | 13.771 | 0.81 | 0.00 |
| 1520 | 378.3 | 13.756 | 0.80 | 0.00 |
| 1560 | 398.8 | 13.952 | 0.77 | 0.01 |
| 1600 | 412.3 | 13.820 | 0.77 | 0.01 |
| 1640 | 416.7 | 13.771 | 0.78 | 0.01 |
| 1680 | 433.9 | 13.754 | 0.75 | 0.00 |
| 1720 | 451.7 | 13.974 | 0.74 | 0.03 |
| 1760 | 454.4 | 13.983 | 0.72 | 0.03 |
| 1800 | 477.5 | 13.926 | 0.68 | 0.04 |
| 1840 | 494.0 | 14.029 | 0.66 | 0.02 |
| 1880 | 508.7 | 14.121 | 0.64 | 0.14 |
| 1920 | 548.8 | 14.500 | 0.50 | 0.31 |
| 1960 | 588.4 | 15.483 | 0.27 | 1.05 |
| 2000 | 633.1 | 16.226 | 0.08 | 2.94 |
| 2040 | 649.7 | 16.785 | 0.01 | 3.90 |
| 2080 | 672.7 | 17.670 | 0.00 | 5.28 |
| 2120 | 688.6 | 18.433 | 0.01 | 6.21 |
| 2160 | 685.1 | 18.318 | 0.01 | 6.63 |
| 2200 | 733.8 | 18.548 | 0.00 | 7.96 |

Another run, with the order's mean over the atoms, and the least move among the elements:

| T (K) | Enthalpy (meV/atom) | V (Å³/atom) | Mean order | Move |
| --- | --- | --- | --- | --- |
| 120 | 0.0 | 13.618 | 0.98 | 0.00 |
| 160 | 10.0 | 13.619 | 0.98 | 0.00 |
| 200 | 20.1 | 13.609 | 0.97 | 0.00 |
| 240 | 31.0 | 13.638 | 0.97 | 0.00 |
| 280 | 41.9 | 13.655 | 0.96 | 0.00 |
| 320 | 50.7 | 13.671 | 0.96 | 0.00 |
| 360 | 62.5 | 13.618 | 0.96 | 0.00 |
| 400 | 73.7 | 13.660 | 0.95 | 0.00 |
| 440 | 83.2 | 13.630 | 0.94 | 0.00 |
| 480 | 90.8 | 13.662 | 0.94 | 0.00 |
| 520 | 104.7 | 13.687 | 0.94 | 0.00 |
| 560 | 111.5 | 13.677 | 0.93 | 0.00 |
| 600 | 121.1 | 13.633 | 0.93 | 0.00 |
| 640 | 135.2 | 13.651 | 0.92 | 0.00 |
| 680 | 143.9 | 13.663 | 0.91 | 0.00 |
| 720 | 155.2 | 13.678 | 0.91 | 0.00 |
| 760 | 162.2 | 13.660 | 0.90 | 0.00 |
| 800 | 174.0 | 13.687 | 0.90 | 0.00 |
| 840 | 183.5 | 13.678 | 0.90 | 0.00 |
| 880 | 198.8 | 13.740 | 0.89 | 0.00 |
| 920 | 208.3 | 13.678 | 0.88 | 0.00 |
| 960 | 218.2 | 13.695 | 0.87 | 0.00 |
| 1000 | 235.9 | 13.688 | 0.87 | 0.00 |
| 1040 | 245.3 | 13.671 | 0.86 | 0.00 |
| 1080 | 259.9 | 13.726 | 0.85 | 0.00 |
| 1120 | 265.2 | 13.711 | 0.85 | 0.00 |
| 1160 | 279.1 | 13.745 | 0.85 | 0.00 |
| 1200 | 284.4 | 13.769 | 0.85 | 0.00 |
| 1240 | 301.0 | 13.797 | 0.84 | 0.00 |
| 1280 | 309.6 | 13.668 | 0.83 | 0.00 |
| 1320 | 316.6 | 13.695 | 0.83 | 0.00 |
| 1360 | 331.2 | 13.732 | 0.83 | 0.00 |
| 1400 | 342.0 | 13.752 | 0.83 | 0.00 |
| 1440 | 349.7 | 13.791 | 0.82 | 0.00 |
| 1480 | 366.3 | 13.767 | 0.81 | 0.00 |
| 1520 | 380.1 | 13.752 | 0.81 | 0.00 |
| 1560 | 407.7 | 13.804 | 0.78 | 0.00 |
| 1600 | 399.9 | 13.790 | 0.79 | 0.00 |
| 1640 | 426.2 | 13.794 | 0.78 | 0.00 |
| 1680 | 424.9 | 13.832 | 0.77 | 0.01 |
| 1720 | 446.9 | 13.781 | 0.76 | 0.00 |
| 1760 | 464.8 | 13.861 | 0.75 | 0.00 |
| 1800 | 476.6 | 13.845 | 0.74 | 0.01 |
| 1840 | 480.9 | 13.822 | 0.74 | 0.01 |
| 1880 | 483.0 | 13.838 | 0.74 | 0.01 |
| 1920 | 496.7 | 13.868 | 0.73 | 0.01 |
| 1960 | 523.0 | 13.962 | 0.71 | 0.01 |
| 2000 | 554.1 | 14.021 | 0.65 | 0.03 |
| 2040 | 552.0 | 14.085 | 0.64 | 0.13 |
| 2080 | 620.2 | 14.453 | 0.46 | 0.35 |
| 2120 | 673.7 | 15.480 | 0.13 | 2.46 |
| 2160 | 672.2 | 16.494 | 0.02 | 5.05 |
| 2200 | 702.5 | 17.215 | 0.01 | 5.15 |
| 2240 | 727.1 | 17.861 | -0.01 | 7.92 |
| 2280 | 711.2 | 18.223 | 0.01 | 7.99 |
| 2320 | 746.7 | 18.584 | 0.00 | 8.67 |

Read in the same way, the runs give:

| Run | Order lost (K) | Flows (K) |
| --- | --- | --- |
| 1 | 2040 | 2040 |
| 2 | 2000 | 2000 |
| 3 | 2120 | 2120 |

Over 3 independent heating runs the order was lost at 2053 ± 35 K. That error is the runs' scatter, and leaves out the potential's own. It is the standard error of the mean, or half the step between rows if that is larger.

### The crystal beside its own melt

A second copy of the box was melted, and cooled to 1440 K. That melt and the crystal were each followed there for 8 ps at zero pressure. The enthalpy is from the crystal at rest. Errors are from five blocks, and are doubled, since blocks so short are correlated.

|  | Enthalpy (meV/atom) | V (Å³/atom) |
| --- | --- | --- |
| Crystal | 389.7 ± 5.1 | 13.732 ± 0.052 |
| Melt | 500.2 ± 8.0 | 16.953 ± 0.090 |

So the heat of melting at that temperature is 500.2 − 389.7 = 110 ± 9 meV per atom, and the volume changes by 16.953/13.732 − 1 = 23%. A melt that is thick at that temperature may not have had time to settle, which those errors leave out.

A surface takes away the barrier to melting, so such a melt was stacked on a slab of the crystal 38.8 Å thick, cut across the c axis where that leaves the least dipole. That gave 1440 atoms, 63.7 Å long, with two interfaces of 341 Å². Copies settled for 4 ps at each temperature and then ran for 40 ps at zero pressure. Melting takes up heat and freezing gives it out, so the enthalpy shows which side grows. The table has it in meV per atom, from the mean of each run's first three values.

| Time (ps) | 1160 K | 1310 K | 1460 K | 1600 K | 1750 K | 1890 K |
| --- | --- | --- | --- | --- | --- | --- |
| 1 | -1.1 | 6.6 | -2.3 | -1.0 | -6.1 | -15.3 |
| 3 | 5.8 | -0.5 | 5.9 | 2.6 | 2.9 | -0.6 |
| 5 | -4.8 | -6.1 | -3.6 | -1.6 | 3.1 | 16.0 |
| 7 | -5.2 | -0.5 | -0.7 | 6.7 | 2.4 | 17.8 |
| 9 | -4.4 | -0.5 | 3.2 | 12.5 | 11.3 | 26.1 |
| 11 | -5.9 | -3.1 | -1.0 | 13.3 | 14.5 | 30.4 |
| 13 | -9.9 | -3.8 | -1.6 | 8.3 | 25.0 | 26.8 |
| 15 | -5.6 | -7.0 | -1.5 | 5.9 | 36.3 | 21.5 |
| 17 | -6.9 | -5.9 | -1.8 | 15.1 | 33.7 | 24.3 |
| 19 | -5.1 | 1.5 | -2.4 | 4.5 | 36.9 | 23.2 |
| 21 | -7.9 | -8.2 | -3.2 | -1.0 | 35.0 | 26.6 |
| 23 | -14.0 | -2.8 | -0.8 | 4.3 | 32.7 | 32.6 |
| 25 | -9.5 | 0.6 | -4.3 | 7.8 | 30.9 | 30.3 |
| 27 | -8.1 | -9.8 | -3.1 | 13.8 | 42.9 | 29.8 |
| 29 | -0.5 | -9.1 | -1.7 | 10.2 | 36.8 | 34.5 |
| 31 | -8.1 | -0.9 | 1.6 | 7.0 | 39.0 | 37.6 |
| 33 | -10.1 | -2.3 | 3.9 | 19.4 | 46.0 | 26.0 |
| 35 | -9.9 | 1.8 | 4.4 | 19.0 | 39.8 | 29.4 |
| 37 | -10.5 | 0.6 | 0.3 | 15.6 | 46.3 | 27.8 |
| 39 | -9.1 | 2.5 | -2.3 | 16.5 | 44.8 | 30.0 |

The mean of the last three values, over the heat of melting of 110 meV per atom, is the run's rise, which is about the share of the box that melted between those times. It misses what melted sooner, so it can be small in a hot run whose slab has gone. Its error is from the scatter between successive values, taken 1.6 times since they are correlated. The table also gives the share of each element's atoms in the slab that ended within 1.5 Å of where they began, and the share of the melt's atoms within 0.7 Å of the crystal's lattice, carried on beyond its faces, at the start and at the end. A run melts if its rise is over 6% and over twice its error. If instead no element kept 30% of its places, its slab counts as gone, by melting while it settled, provided that a colder run melted. Otherwise it has only left its places, as sliding would do too. It grows if half the melt ends on the lattice, or if the enthalpy fell by 6% and the share on the lattice rose by 10 points, since a cold melt also gives out heat by relaxing.

| T (K) | Rise (%) | O kept (%) | V kept (%) | Nb kept (%) | Sn kept (%) | Melt on the lattice (%) | Verdict |
| --- | --- | --- | --- | --- | --- | --- | --- |
| 1160 | -9 ± 4 | 93 | 93 | 91 | 91 | 10 to 9 | steady |
| 1310 | 1 ± 4 | 87 | 91 | 92 | 81 | 6 to 7 | steady |
| 1460 | 1 ± 3 | 80 | 80 | 80 | 78 | 8 to 5 | steady |
| 1600 | 15 ± 5 | 64 | 70 | 72 | 75 | 8 to 8 | melts |
| 1750 | 40 ± 5 | 2 | 2 | 2 | 0 | 6 to 5 | melts |
| 1890 | 26 ± 5 | 1 | 1 | 2 | 3 | 5 to 6 | melts |

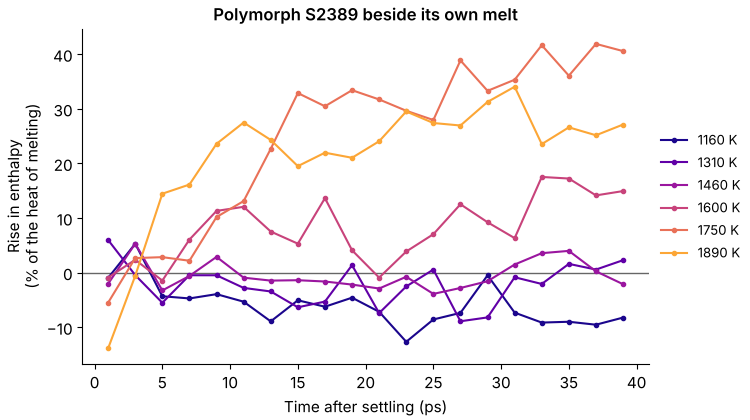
The enthalpy of a box of polymorph S2389 and its melt against time, at 6 temperatures, from each run's start and as a share of the heat of melting. A rising line is melting, and a falling one is growth or a relaxing melt. A level line is a slab that neither melts nor grows, or one that has already gone.

Beside its own melt it melted from 1600 K, and at 1460 K did not clearly melt in 40 ps. It was never seen to grow, so the melting point may be well below 1600 K, and below runs in which the slab stood. A complex crystal grows far more slowly than it melts, and a slab this thin can melt a little below the bulk. This is melting to a liquid of the same composition, and a real sample may first split into other compounds, which takes longer than any of these runs.

### Runs at fixed temperatures

Independent runs began from the crystal at rest. Each settled for 10 ps and was measured for 20 ps at zero pressure, and then ran for 20 ps in its mean cell with a weak thermostat, so that the vibrations are undisturbed. The temperatures were chosen from the runs above. The enthalpy is measured from the crystal at rest, and errors are from five blocks.

| T set (K) | T found (K) | Enthalpy (meV/atom) | V (Å³/atom) | a (Å) | b (Å) | c (Å) | α (°) | β (°) | γ (°) |
| --- | --- | --- | --- | --- | --- | --- | --- | --- | --- |
| 300 | 299 | 77.9 ± 0.3 | 13.636 ± 0.007 | 9.359 ± 0.008 | 9.688 ± 0.005 | 10.578 ± 0.009 | 87.37 ± 0.06 | 67.29 ± 0.03 | 68.52 ± 0.06 |
| 600 | 605 | 158.3 ± 1.8 | 13.648 ± 0.004 | 9.378 ± 0.007 | 9.695 ± 0.007 | 10.583 ± 0.008 | 87.05 ± 0.06 | 67.28 ± 0.03 | 68.14 ± 0.04 |
| 900 | 908 | 239.6 ± 1.6 | 13.714 ± 0.014 | 9.363 ± 0.009 | 9.707 ± 0.004 | 10.609 ± 0.011 | 87.45 ± 0.15 | 67.34 ± 0.07 | 68.56 ± 0.16 |
| 1175 | 1181 | 314.7 ± 3.1 | 13.725 ± 0.015 | 9.391 ± 0.012 | 9.711 ± 0.005 | 10.600 ± 0.022 | 87.03 ± 0.17 | 67.16 ± 0.06 | 68.42 ± 0.10 |
| 1475 | 1489 | 405.4 ± 3.8 | 13.783 ± 0.006 | 9.379 ± 0.011 | 9.736 ± 0.016 | 10.624 ± 0.015 | 86.90 ± 0.22 | 67.06 ± 0.09 | 68.55 ± 0.12 |

A run that is still changing shows a drift. These are successive tenths of each measured stretch, as the enthalpy in meV per atom and V in Å³ per atom.

| Tenth | 300 K | 600 K | 900 K | 1175 K | 1475 K |
| --- | --- | --- | --- | --- | --- |
| 1 | 76.8, 13.636 | 156.3, 13.637 | 242.7, 13.729 | 321.2, 13.693 | 394.9, 13.802 |
| 2 | 77.6, 13.670 | 158.4, 13.673 | 237.9, 13.714 | 318.6, 13.730 | 392.4, 13.766 |
| 3 | 77.0, 13.651 | 158.6, 13.645 | 246.9, 13.762 | 318.0, 13.717 | 403.1, 13.791 |
| 4 | 79.0, 13.638 | 164.2, 13.621 | 242.7, 13.741 | 317.1, 13.717 | 415.3, 13.790 |
| 5 | 77.7, 13.638 | 165.4, 13.637 | 239.3, 13.726 | 314.1, 13.735 | 416.2, 13.770 |
| 6 | 78.9, 13.634 | 160.8, 13.674 | 238.6, 13.702 | 308.1, 13.790 | 412.4, 13.752 |
| 7 | 77.4, 13.597 | 150.7, 13.663 | 235.4, 13.718 | 301.4, 13.744 | 414.8, 13.833 |
| 8 | 77.3, 13.627 | 155.0, 13.644 | 233.8, 13.725 | 307.0, 13.758 | 406.0, 13.754 |
| 9 | 78.8, 13.638 | 156.3, 13.648 | 239.4, 13.642 | 322.3, 13.679 | 397.6, 13.763 |
| 10 | 78.9, 13.632 | 156.9, 13.637 | 239.7, 13.684 | 319.6, 13.685 | 401.3, 13.806 |

Straight lines were put through the runs at 300, 600, 900 and 1175 K. They take the two coldest runs, and further ones for as long as the framework stands, no element diffuses and the relaxed frame stays within 3 meV per atom of the coldest's (below). A line's slope is Σ (T − T̄) y / Σ (T − T̄)², where T is the temperature found and Σ (T − T̄)² = 435139 K². With y = ln V, the volume's expansion is 3.601/435139 = 8 ± 2 × 10⁻⁶/K. The same for a, b and c gives 3 ± 2, 3 ± 1 and 3 ± 2 × 10⁻⁶/K. With y the enthalpy in meV, the heat capacity is 116807/435139 = 0.2684 meV/K per atom, or 3.12 ± 0.04 k. The errors are from the blocks' errors, or from the points' scatter about the line where that is larger. These are means over that range with classical nuclei, and a classical harmonic crystal has exactly 3 k.

### Whether it survives

The last frame of each run was relaxed at 0 K, cell and all. A crystal that only vibrated returns to its starting energy, one that gathered defects ends above it, and an end below it is a lower structure or distortion that this box can hold. The framework counts as standing if the order's mean over the atoms is over 0.2 and some element's is over 0.3.

| T (K) | O order | V order | Nb order | Sn order | Mean order | Relaxed energy (meV/atom) | Relaxed V (Å³/atom) | Atoms off their sites |
| --- | --- | --- | --- | --- | --- | --- | --- | --- |
| 300 | 0.95 | 0.98 | 0.99 | 0.99 | 0.96 | 0.0 | 13.611 | 0 |
| 600 | 0.90 | 0.96 | 0.98 | 0.99 | 0.92 | 0.0 | 13.610 | 0 |
| 900 | 0.85 | 0.94 | 0.96 | 0.98 | 0.88 | 0.0 | 13.609 | 0 |
| 1175 | 0.81 | 0.92 | 0.95 | 0.97 | 0.85 | 1.3 | 13.605 | 0 |
| 1475 | 0.74 | 0.87 | 0.87 | 0.95 | 0.78 | 5.3 | 13.591 | 2 V, 2 Nb |

The framework stood for 50 ps at 300, 600, 900, 1175 and 1475 K. Relaxed at 0 K, the last frame from 300, 600 and 900 K returned to the starting structure. That from 1475 K ended 5.3 meV per atom above the starting structure, with 4 atoms more than 0.7 Å from any starting site of their element, and 1175 K gave a higher state too. No element's own diffusion was resolved while the framework stood.

### Thermal motion

The atoms' paths were followed over the last 40 ps of each run.

The mean squared displacement of O, in Å²:

| Time (ps) | 300 K | 600 K | 900 K | 1175 K | 1475 K |
| --- | --- | --- | --- | --- | --- |
| 0.05 | 0.050 | 0.100 | 0.152 | 0.198 | 0.249 |
| 0.10 | 0.075 | 0.148 | 0.227 | 0.297 | 0.377 |
| 0.15 | 0.086 | 0.170 | 0.258 | 0.339 | 0.433 |
| 0.25 | 0.083 | 0.168 | 0.250 | 0.331 | 0.432 |
| 0.45 | 0.066 | 0.132 | 0.200 | 0.272 | 0.370 |
| 0.75 | 0.070 | 0.140 | 0.213 | 0.283 | 0.369 |
| 1.35 | 0.066 | 0.133 | 0.205 | 0.280 | 0.372 |
| 2.30 | 0.068 | 0.140 | 0.212 | 0.284 | 0.375 |
| 4.00 | 0.070 | 0.140 | 0.210 | 0.283 | 0.373 |
| 6.00 | 0.069 | 0.137 | 0.210 | 0.281 | 0.380 |
| 8.00 | 0.069 | 0.135 | 0.206 | 0.282 | 0.375 |
| 10.00 | 0.068 | 0.137 | 0.208 | 0.279 | 0.393 |
| 12.00 | 0.069 | 0.139 | 0.209 | 0.282 | 0.378 |
| 14.00 | 0.068 | 0.135 | 0.210 | 0.289 | 0.385 |
| 16.00 | 0.071 | 0.141 | 0.207 | 0.280 | 0.385 |

The mean squared displacement of V, in Å²:

| Time (ps) | 300 K | 600 K | 900 K | 1175 K | 1475 K |
| --- | --- | --- | --- | --- | --- |
| 0.05 | 0.017 | 0.034 | 0.053 | 0.069 | 0.088 |
| 0.10 | 0.031 | 0.064 | 0.100 | 0.135 | 0.175 |
| 0.15 | 0.042 | 0.084 | 0.130 | 0.175 | 0.230 |
| 0.25 | 0.043 | 0.088 | 0.132 | 0.183 | 0.248 |
| 0.45 | 0.030 | 0.061 | 0.094 | 0.135 | 0.199 |
| 0.75 | 0.033 | 0.066 | 0.103 | 0.142 | 0.201 |
| 1.35 | 0.030 | 0.062 | 0.098 | 0.142 | 0.209 |
| 2.30 | 0.031 | 0.067 | 0.103 | 0.146 | 0.215 |
| 4.00 | 0.033 | 0.069 | 0.102 | 0.145 | 0.221 |
| 6.00 | 0.031 | 0.064 | 0.101 | 0.146 | 0.234 |
| 8.00 | 0.032 | 0.063 | 0.099 | 0.148 | 0.233 |
| 10.00 | 0.031 | 0.065 | 0.100 | 0.144 | 0.262 |
| 12.00 | 0.033 | 0.066 | 0.103 | 0.144 | 0.251 |
| 14.00 | 0.031 | 0.065 | 0.101 | 0.148 | 0.270 |
| 16.00 | 0.033 | 0.066 | 0.098 | 0.146 | 0.235 |

The mean squared displacement of Nb, in Å²:

| Time (ps) | 300 K | 600 K | 900 K | 1175 K | 1475 K |
| --- | --- | --- | --- | --- | --- |
| 0.05 | 0.013 | 0.027 | 0.041 | 0.054 | 0.068 |
| 0.10 | 0.031 | 0.065 | 0.096 | 0.130 | 0.164 |
| 0.15 | 0.043 | 0.091 | 0.133 | 0.182 | 0.233 |
| 0.25 | 0.048 | 0.106 | 0.153 | 0.213 | 0.280 |
| 0.45 | 0.031 | 0.066 | 0.096 | 0.143 | 0.207 |
| 0.75 | 0.033 | 0.073 | 0.108 | 0.151 | 0.205 |
| 1.35 | 0.031 | 0.068 | 0.102 | 0.151 | 0.216 |
| 2.30 | 0.034 | 0.076 | 0.110 | 0.155 | 0.228 |
| 4.00 | 0.034 | 0.074 | 0.109 | 0.154 | 0.245 |
| 6.00 | 0.035 | 0.072 | 0.109 | 0.151 | 0.252 |
| 8.00 | 0.032 | 0.070 | 0.108 | 0.159 | 0.282 |
| 10.00 | 0.035 | 0.073 | 0.105 | 0.162 | 0.300 |
| 12.00 | 0.037 | 0.074 | 0.110 | 0.152 | 0.327 |
| 14.00 | 0.034 | 0.073 | 0.109 | 0.157 | 0.340 |
| 16.00 | 0.037 | 0.079 | 0.101 | 0.162 | 0.323 |

The mean squared displacement of Sn, in Å²:

| Time (ps) | 300 K | 600 K | 900 K | 1175 K | 1475 K |
| --- | --- | --- | --- | --- | --- |
| 0.05 | 0.012 | 0.024 | 0.037 | 0.048 | 0.061 |
| 0.10 | 0.028 | 0.059 | 0.090 | 0.119 | 0.156 |
| 0.15 | 0.037 | 0.080 | 0.121 | 0.164 | 0.219 |
| 0.25 | 0.042 | 0.095 | 0.137 | 0.190 | 0.264 |
| 0.45 | 0.028 | 0.062 | 0.091 | 0.130 | 0.189 |
| 0.75 | 0.029 | 0.065 | 0.100 | 0.133 | 0.184 |
| 1.35 | 0.027 | 0.059 | 0.095 | 0.136 | 0.191 |
| 2.30 | 0.028 | 0.067 | 0.102 | 0.137 | 0.190 |
| 4.00 | 0.029 | 0.062 | 0.094 | 0.144 | 0.197 |
| 6.00 | 0.027 | 0.062 | 0.094 | 0.137 | 0.197 |
| 8.00 | 0.028 | 0.062 | 0.094 | 0.143 | 0.190 |
| 10.00 | 0.029 | 0.063 | 0.096 | 0.127 | 0.205 |
| 12.00 | 0.030 | 0.063 | 0.098 | 0.128 | 0.217 |
| 14.00 | 0.031 | 0.065 | 0.106 | 0.147 | 0.182 |
| 16.00 | 0.029 | 0.063 | 0.094 | 0.148 | 0.188 |

U is the variance of an atom's position along one direction, for the atoms that kept to one site, with their mean position over each picosecond within 1 Å of it, and B = 8π²U is the thermal factor that diffraction would measure. Their errors are from the scatter among copies of one site, and from how far the run was off its temperature, and are doubled, since the copies don't move independently. The counts and the furthest move compare an atom's mean position in the last picosecond with that in the first, so they leave out vibration and fast turning. D is a sixth of the slope of the mean squared displacement, between a tenth and four tenths of the run. It is resolved if it's over three times its error, from resampling the atoms, and ten atoms went beyond 2 Å, or if it's over twice its error and five went beyond 6 Å. The element then diffuses if two went beyond 6 Å, and otherwise D is an upper limit. Short of that, it changes place if any atom went beyond 2 Å, and strays if over a quarter of its atoms didn't keep to one site. Otherwise it vibrates, off its site if half its atoms ended over 0.5 Å from any.

| T (K) | Element | Atoms | Kept one site | Median from a site (Å) | U (Å²) | B (Å²) | Over 2 Å | Over 6 Å | Furthest (Å) | D (cm²/s) | Verdict |
| --- | --- | --- | --- | --- | --- | --- | --- | --- | --- | --- | --- |
| 300 | O | 336 | 336 | 0.02 | 0.0115 ± 0.0001 | 0.90 ± 0.01 | 0 | 0 | 0.1 | not resolved | vibrates |
| 300 | V | 96 | 96 | 0.01 | 0.0053 ± 0.0001 | 0.42 ± 0.01 | 0 | 0 | 0.0 | not resolved | vibrates |
| 300 | Nb | 32 | 32 | 0.02 | 0.0056 ± 0.0001 | 0.44 ± 0.01 | 0 | 0 | 0.1 | not resolved | vibrates |
| 300 | Sn | 16 | 16 | 0.01 | 0.0049 ± 0.0001 | 0.39 ± 0.01 | 0 | 0 | 0.0 | not resolved | vibrates |
| 600 | O | 336 | 336 | 0.04 | 0.0231 ± 0.0004 | 1.83 ± 0.03 | 0 | 0 | 0.1 | not resolved | vibrates |
| 600 | V | 96 | 96 | 0.02 | 0.0110 ± 0.0002 | 0.87 ± 0.02 | 0 | 0 | 0.1 | not resolved | vibrates |
| 600 | Nb | 32 | 32 | 0.03 | 0.0122 ± 0.0003 | 0.96 ± 0.02 | 0 | 0 | 0.1 | not resolved | vibrates |
| 600 | Sn | 16 | 16 | 0.02 | 0.0109 ± 0.0003 | 0.86 ± 0.03 | 0 | 0 | 0.1 | not resolved | vibrates |
| 900 | O | 336 | 336 | 0.05 | 0.0350 ± 0.0007 | 2.77 ± 0.05 | 0 | 0 | 0.2 | not resolved | vibrates |
| 900 | V | 96 | 96 | 0.03 | 0.0169 ± 0.0004 | 1.34 ± 0.03 | 0 | 0 | 0.1 | not resolved | vibrates |
| 900 | Nb | 32 | 32 | 0.04 | 0.0179 ± 0.0004 | 1.41 ± 0.03 | 0 | 0 | 0.1 | not resolved | vibrates |
| 900 | Sn | 16 | 16 | 0.04 | 0.0162 ± 0.0004 | 1.28 ± 0.04 | 0 | 0 | 0.1 | not resolved | vibrates |
| 1175 | O | 336 | 336 | 0.06 | 0.0469 ± 0.0005 | 3.71 ± 0.04 | 0 | 0 | 0.3 | not resolved | vibrates |
| 1175 | V | 96 | 95 | 0.04 | 0.0237 ± 0.0005 | 1.87 ± 0.04 | 0 | 0 | 0.1 | not resolved | vibrates |
| 1175 | Nb | 32 | 32 | 0.04 | 0.0255 ± 0.0007 | 2.01 ± 0.05 | 0 | 0 | 0.2 | not resolved | vibrates |
| 1175 | Sn | 16 | 16 | 0.05 | 0.0225 ± 0.0006 | 1.77 ± 0.05 | 0 | 0 | 0.1 | not resolved | vibrates |
| 1475 | O | 336 | 336 | 0.10 | 0.0637 ± 0.0014 | 5.03 ± 0.11 | 0 | 0 | 0.7 | not resolved | vibrates |
| 1475 | V | 96 | 87 | 0.07 | 0.0336 ± 0.0010 | 2.65 ± 0.08 | 0 | 0 | 1.6 | not resolved | vibrates |
| 1475 | Nb | 32 | 29 | 0.09 | 0.0351 ± 0.0011 | 2.78 ± 0.08 | 0 | 0 | 1.5 | not resolved | vibrates |
| 1475 | Sn | 16 | 16 | 0.08 | 0.0319 ± 0.0009 | 2.52 ± 0.07 | 0 | 0 | 0.2 | not resolved | vibrates |

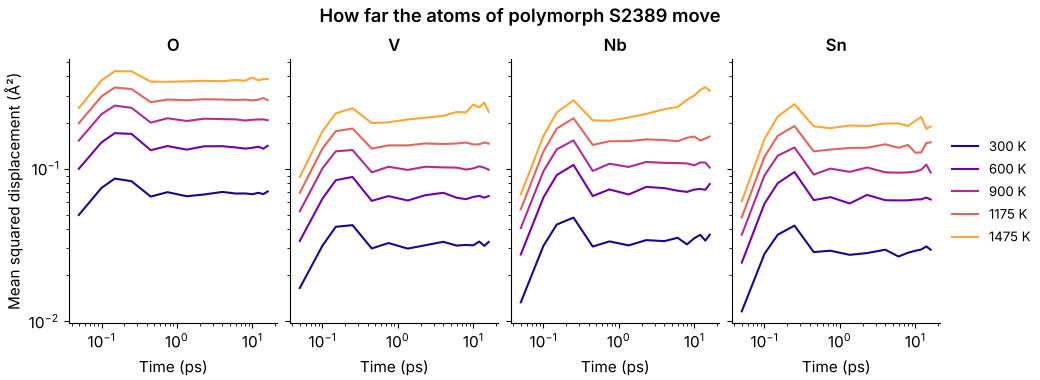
Each element's mean squared displacement against time in polymorph S2389, with no defects put in. A level line is bounded motion, such as vibration or a group's turning, and one that keeps rising is hopping, diffusion or the sliding of layers or chains.

### Radial distributions

g(r) is the density of one element's atoms at a distance r from another's, over their mean density. It was gathered in the mean cell in steps of 0.05 Å, and is printed in steps of 0.1 Å from the first that isn't empty.

At 300 K:

| r (Å) | O–O | O–V | O–Nb | O–Sn | V–V | V–Nb | V–Sn | Nb–Nb | Nb–Sn | Sn–Sn |
| --- | --- | --- | --- | --- | --- | --- | --- | --- | --- | --- |
| 1.55 | 0 | 0.08 | 0 | 0 | 0 | 0 | 0 | 0 | 0 | 0 |
| 1.65 | 0 | 7.73 | 0 | 0 | 0 | 0 | 0 | 0 | 0 | 0 |
| 1.75 | 0 | 8.24 | 1.79 | 0 | 0 | 0 | 0 | 0 | 0 | 0 |
| 1.85 | 0 | 1.82 | 8.94 | 0.04 | 0 | 0 | 0 | 0 | 0 | 0 |
| 1.95 | 0 | 1.93 | 6.28 | 5.68 | 0 | 0 | 0 | 0 | 0 | 0 |
| 2.05 | 0 | 1.42 | 2.93 | 13.92 | 0 | 0 | 0 | 0 | 0 | 0 |
| 2.15 | 0 | 0.23 | 0.99 | 2.68 | 0 | 0 | 0 | 0 | 0 | 0 |
| 2.25 | 0 | 0.01 | 0.13 | 0.08 | 0 | 0 | 0 | 0 | 0 | 0 |
| 2.35 | 0 | 0 | 0.01 | 0 | 0 | 0 | 0 | 0 | 0 | 0 |
| 2.45 | 0.01 | 0 | 0 | 0 | 0 | 0 | 0 | 0 | 0 | 0 |
| 2.55 | 0.18 | 0 | 0 | 0 | 0 | 0 | 0 | 0 | 0 | 0 |
| 2.65 | 1.54 | 0 | 0 | 0 | 0 | 0 | 0 | 0 | 0 | 0 |
| 2.75 | 4.15 | 0 | 0.01 | 0 | 0 | 0 | 0 | 0 | 0 | 0 |
| 2.85 | 4.48 | 0.01 | 0.03 | 0 | 0 | 0 | 0 | 0 | 0 | 0 |
| 2.95 | 2.80 | 0.05 | 0.07 | 0 | 0 | 0 | 0 | 0 | 0 | 0 |
| 3.05 | 1.61 | 0.17 | 0.16 | 0 | 0 | 0 | 0 | 0 | 0 | 0 |
| 3.15 | 1.23 | 0.38 | 0.30 | 0 | 0.05 | 0.01 | 0.01 | 0 | 0 | 0 |
| 3.25 | 1.02 | 0.61 | 0.39 | 0 | 0.75 | 0.35 | 0.27 | 0 | 0.15 | 0 |
| 3.35 | 0.79 | 0.77 | 0.46 | 0 | 2.14 | 2.46 | 3.16 | 0 | 3.18 | 0 |
| 3.45 | 0.61 | 0.76 | 0.57 | 0.02 | 2.60 | 4.66 | 6.09 | 0 | 10.13 | 0 |
| 3.55 | 0.54 | 0.97 | 0.65 | 0.17 | 3.24 | 3.13 | 2.04 | 0 | 6.02 | 0 |
| 3.65 | 0.58 | 1.37 | 0.88 | 0.53 | 1.37 | 4.26 | 3.59 | 0.06 | 0.72 | 0 |
| 3.75 | 0.60 | 1.60 | 1.22 | 0.99 | 0.28 | 1.39 | 3.96 | 2.25 | 0.04 | 0 |
| 3.85 | 0.72 | 1.60 | 1.40 | 1.24 | 0.05 | 0.09 | 0.27 | 3.06 | 0 | 0 |
| 3.95 | 0.82 | 1.64 | 1.56 | 1.19 | 0.24 | 0.16 | 0 | 0.22 | 0 | 0 |
| 4.05 | 0.78 | 1.85 | 1.69 | 1.39 | 1.13 | 0.80 | 0 | 0.11 | 0 | 0 |
| 4.15 | 0.65 | 1.96 | 1.88 | 1.85 | 2.50 | 2.05 | 0 | 0.56 | 0 | 0 |
| 4.25 | 0.58 | 1.81 | 1.92 | 2.14 | 3.13 | 1.94 | 0 | 1.38 | 0 | 0 |
| 4.35 | 0.57 | 1.85 | 1.74 | 2.07 | 1.91 | 0.96 | 0.01 | 1.83 | 0 | 0 |
| 4.45 | 0.55 | 1.77 | 1.55 | 1.84 | 1.02 | 0.34 | 0.12 | 1.89 | 0.01 | 0 |
| 4.55 | 0.52 | 1.50 | 1.70 | 1.84 | 0.65 | 0.40 | 0.76 | 1.58 | 0.07 | 0 |
| 4.65 | 0.58 | 1.06 | 1.74 | 2.03 | 0.91 | 0.85 | 1.67 | 0.68 | 0.31 | 0.04 |
| 4.75 | 0.77 | 0.69 | 1.44 | 2.13 | 1.70 | 2.04 | 2.37 | 0.26 | 1.08 | 1.29 |
| 4.85 | 1.03 | 0.38 | 0.92 | 1.75 | 2.12 | 3.12 | 2.73 | 0.29 | 1.29 | 4.73 |
| 4.95 | 1.22 | 0.22 | 0.54 | 1.00 | 1.46 | 2.45 | 2.15 | 0.83 | 0.64 | 5.46 |
| 5.05 | 1.35 | 0.20 | 0.32 | 0.40 | 0.59 | 1.04 | 0.87 | 1.34 | 0.50 | 1.76 |
| 5.15 | 1.51 | 0.32 | 0.35 | 0.34 | 0.30 | 0.59 | 0.71 | 0.64 | 1.97 | 0.22 |
| 5.25 | 1.74 | 0.58 | 0.48 | 0.58 | 0.45 | 0.52 | 1.42 | 0.29 | 4.41 | 0 |
| 5.35 | 1.85 | 0.83 | 0.66 | 0.63 | 0.51 | 0.54 | 1.64 | 0.61 | 5.22 | 0 |
| 5.45 | 1.77 | 0.85 | 0.66 | 0.39 | 0.38 | 0.56 | 1.12 | 1.03 | 3.55 | 0 |
| 5.55 | 1.49 | 0.85 | 0.52 | 0.15 | 0.51 | 0.63 | 0.57 | 0.59 | 1.30 | 0 |
| 5.65 | 1.17 | 0.87 | 0.58 | 0.04 | 1.07 | 0.87 | 0.13 | 0.28 | 0.28 | 0 |
| 5.75 | 0.94 | 0.89 | 0.60 | 0.01 | 1.48 | 1.13 | 0.02 | 0.07 | 0.01 | 0 |
| 5.85 | 0.80 | 0.92 | 0.66 | 0.05 | 1.07 | 0.87 | 0.15 | 0.11 | 0 | 0 |
| 5.95 | 0.68 | 1.07 | 0.86 | 0.21 | 0.53 | 0.43 | 0.99 | 0.86 | 0 | 0 |

At 600 K:

| r (Å) | O–O | O–V | O–Nb | O–Sn | V–V | V–Nb | V–Sn | Nb–Nb | Nb–Sn | Sn–Sn |
| --- | --- | --- | --- | --- | --- | --- | --- | --- | --- | --- |
| 1.55 | 0 | 0.34 | 0 | 0 | 0 | 0 | 0 | 0 | 0 | 0 |
| 1.65 | 0 | 7.36 | 0 | 0 | 0 | 0 | 0 | 0 | 0 | 0 |
| 1.75 | 0 | 7.67 | 2.22 | 0 | 0 | 0 | 0 | 0 | 0 | 0 |
| 1.85 | 0 | 2.59 | 8.27 | 0.34 | 0 | 0 | 0 | 0 | 0 | 0 |
| 1.95 | 0 | 1.65 | 6.08 | 6.35 | 0 | 0 | 0 | 0 | 0 | 0 |
| 2.05 | 0 | 1.24 | 2.89 | 10.88 | 0 | 0 | 0 | 0 | 0 | 0 |
| 2.15 | 0 | 0.42 | 1.12 | 4.04 | 0 | 0 | 0 | 0 | 0 | 0 |
| 2.25 | 0 | 0.10 | 0.30 | 0.60 | 0 | 0 | 0 | 0 | 0 | 0 |
| 2.35 | 0.01 | 0.02 | 0.07 | 0.06 | 0 | 0 | 0 | 0 | 0 | 0 |
| 2.45 | 0.08 | 0 | 0.02 | 0 | 0 | 0 | 0 | 0 | 0 | 0 |
| 2.55 | 0.57 | 0 | 0.01 | 0 | 0 | 0 | 0 | 0 | 0 | 0 |
| 2.65 | 1.97 | 0 | 0.02 | 0 | 0 | 0 | 0 | 0 | 0 | 0 |
| 2.75 | 3.55 | 0.01 | 0.04 | 0 | 0 | 0 | 0 | 0 | 0 | 0 |
| 2.85 | 3.82 | 0.04 | 0.08 | 0 | 0 | 0 | 0 | 0 | 0 | 0 |
| 2.95 | 2.85 | 0.11 | 0.10 | 0 | 0 | 0 | 0 | 0 | 0 | 0 |
| 3.05 | 1.85 | 0.22 | 0.19 | 0 | 0.02 | 0 | 0 | 0 | 0 | 0 |
| 3.15 | 1.23 | 0.37 | 0.26 | 0 | 0.21 | 0.09 | 0.10 | 0 | 0.10 | 0 |
| 3.25 | 0.95 | 0.57 | 0.38 | 0 | 0.88 | 0.72 | 0.87 | 0 | 0.98 | 0 |
| 3.35 | 0.79 | 0.71 | 0.49 | 0.04 | 1.68 | 2.39 | 2.92 | 0 | 3.56 | 0 |
| 3.45 | 0.70 | 0.87 | 0.51 | 0.13 | 2.70 | 3.69 | 4.40 | 0 | 7.64 | 0 |
| 3.55 | 0.63 | 1.06 | 0.70 | 0.29 | 2.98 | 3.70 | 3.16 | 0 | 5.79 | 0 |
| 3.65 | 0.60 | 1.30 | 0.97 | 0.58 | 1.46 | 3.81 | 3.88 | 0.26 | 2.00 | 0 |
| 3.75 | 0.61 | 1.46 | 1.16 | 0.90 | 0.42 | 1.68 | 3.12 | 1.95 | 0.19 | 0 |
| 3.85 | 0.68 | 1.57 | 1.35 | 1.16 | 0.23 | 0.37 | 0.85 | 2.79 | 0 | 0 |
| 3.95 | 0.78 | 1.70 | 1.53 | 1.32 | 0.53 | 0.46 | 0.07 | 0.76 | 0 | 0 |
| 4.05 | 0.76 | 1.83 | 1.73 | 1.48 | 1.36 | 1.07 | 0 | 0.35 | 0 | 0 |
| 4.15 | 0.66 | 1.88 | 1.81 | 1.73 | 2.23 | 1.39 | 0.01 | 0.79 | 0 | 0 |
| 4.25 | 0.60 | 1.89 | 1.81 | 1.90 | 2.41 | 1.54 | 0.07 | 1.10 | 0 | 0 |
| 4.35 | 0.54 | 1.81 | 1.70 | 1.94 | 1.89 | 1.06 | 0.15 | 1.40 | 0.04 | 0 |
| 4.45 | 0.55 | 1.66 | 1.62 | 1.96 | 1.22 | 0.65 | 0.38 | 1.45 | 0.07 | 0 |
| 4.55 | 0.58 | 1.42 | 1.66 | 1.91 | 0.89 | 0.60 | 0.88 | 1.25 | 0.21 | 0.08 |
| 4.65 | 0.66 | 1.04 | 1.61 | 1.98 | 1.15 | 1.07 | 1.47 | 0.88 | 0.56 | 0.64 |
| 4.75 | 0.82 | 0.72 | 1.40 | 1.91 | 1.55 | 1.94 | 2.17 | 0.76 | 0.84 | 1.87 |
| 4.85 | 1.03 | 0.46 | 0.98 | 1.65 | 1.72 | 2.48 | 2.23 | 0.55 | 0.88 | 3.60 |
| 4.95 | 1.22 | 0.31 | 0.64 | 1.09 | 1.36 | 2.07 | 1.95 | 0.81 | 0.88 | 3.42 |
| 5.05 | 1.39 | 0.29 | 0.45 | 0.63 | 0.84 | 1.39 | 1.33 | 0.96 | 1.16 | 2.66 |
| 5.15 | 1.54 | 0.38 | 0.41 | 0.48 | 0.48 | 0.88 | 1.12 | 0.77 | 2.68 | 0.95 |
| 5.25 | 1.65 | 0.58 | 0.50 | 0.50 | 0.44 | 0.57 | 1.17 | 0.65 | 3.71 | 0.24 |
| 5.35 | 1.69 | 0.75 | 0.58 | 0.45 | 0.44 | 0.53 | 1.26 | 0.55 | 4.01 | 0 |
| 5.45 | 1.62 | 0.81 | 0.60 | 0.35 | 0.48 | 0.56 | 1.10 | 0.65 | 3.30 | 0 |
| 5.55 | 1.44 | 0.85 | 0.57 | 0.23 | 0.63 | 0.69 | 0.68 | 0.67 | 1.67 | 0 |
| 5.65 | 1.21 | 0.88 | 0.60 | 0.11 | 0.97 | 0.84 | 0.24 | 0.30 | 0.61 | 0 |
| 5.75 | 0.99 | 0.91 | 0.63 | 0.06 | 1.16 | 0.97 | 0.13 | 0.20 | 0.11 | 0 |
| 5.85 | 0.83 | 0.97 | 0.72 | 0.12 | 1.02 | 0.78 | 0.31 | 0.39 | 0.01 | 0 |
| 5.95 | 0.72 | 1.06 | 0.84 | 0.28 | 0.68 | 0.53 | 0.73 | 0.96 | 0 | 0 |

At 900 K:

| r (Å) | O–O | O–V | O–Nb | O–Sn | V–V | V–Nb | V–Sn | Nb–Nb | Nb–Sn | Sn–Sn |
| --- | --- | --- | --- | --- | --- | --- | --- | --- | --- | --- |
| 1.55 | 0 | 0.63 | 0 | 0 | 0 | 0 | 0 | 0 | 0 | 0 |
| 1.65 | 0 | 6.72 | 0.04 | 0 | 0 | 0 | 0 | 0 | 0 | 0 |
| 1.75 | 0 | 7.48 | 2.70 | 0 | 0 | 0 | 0 | 0 | 0 | 0 |
| 1.85 | 0 | 3.14 | 7.73 | 0.85 | 0 | 0 | 0 | 0 | 0 | 0 |
| 1.95 | 0 | 1.55 | 5.63 | 6.67 | 0 | 0 | 0 | 0 | 0 | 0 |
| 2.05 | 0 | 1.07 | 2.92 | 9.16 | 0 | 0 | 0 | 0 | 0 | 0 |
| 2.15 | 0 | 0.51 | 1.29 | 4.07 | 0 | 0 | 0 | 0 | 0 | 0 |
| 2.25 | 0.01 | 0.17 | 0.46 | 1.20 | 0 | 0 | 0 | 0 | 0 | 0 |
| 2.35 | 0.04 | 0.07 | 0.15 | 0.28 | 0 | 0 | 0 | 0 | 0 | 0 |
| 2.45 | 0.22 | 0.01 | 0.05 | 0.05 | 0 | 0 | 0 | 0 | 0 | 0 |
| 2.55 | 0.89 | 0.01 | 0.04 | 0.01 | 0 | 0 | 0 | 0 | 0 | 0 |
| 2.65 | 2.09 | 0.01 | 0.04 | 0 | 0 | 0 | 0 | 0 | 0 | 0 |
| 2.75 | 3.14 | 0.03 | 0.04 | 0 | 0 | 0 | 0 | 0 | 0 | 0 |
| 2.85 | 3.40 | 0.07 | 0.06 | 0 | 0 | 0 | 0 | 0 | 0 | 0 |
| 2.95 | 2.76 | 0.14 | 0.17 | 0 | 0.01 | 0 | 0 | 0 | 0 | 0 |
| 3.05 | 1.98 | 0.25 | 0.17 | 0 | 0.08 | 0.02 | 0.02 | 0 | 0 | 0 |
| 3.15 | 1.32 | 0.37 | 0.25 | 0 | 0.35 | 0.19 | 0.25 | 0 | 0.19 | 0 |
| 3.25 | 0.96 | 0.52 | 0.34 | 0.02 | 0.89 | 0.81 | 1.08 | 0 | 1.12 | 0 |
| 3.35 | 0.80 | 0.69 | 0.45 | 0.09 | 1.62 | 2.33 | 2.66 | 0 | 3.38 | 0 |
| 3.45 | 0.71 | 0.90 | 0.57 | 0.17 | 2.41 | 3.36 | 3.79 | 0.02 | 6.54 | 0 |
| 3.55 | 0.64 | 1.12 | 0.76 | 0.38 | 2.78 | 3.49 | 3.54 | 0.03 | 5.35 | 0 |
| 3.65 | 0.62 | 1.29 | 0.95 | 0.55 | 1.57 | 3.59 | 3.62 | 0.44 | 2.73 | 0 |
| 3.75 | 0.62 | 1.40 | 1.18 | 0.80 | 0.64 | 2.03 | 2.93 | 2.05 | 0.79 | 0 |
| 3.85 | 0.70 | 1.52 | 1.36 | 1.05 | 0.43 | 0.70 | 1.18 | 2.47 | 0.07 | 0 |
| 3.95 | 0.77 | 1.67 | 1.49 | 1.38 | 0.72 | 0.53 | 0.29 | 0.88 | 0.03 | 0 |
| 4.05 | 0.76 | 1.78 | 1.64 | 1.55 | 1.34 | 0.98 | 0.02 | 0.55 | 0 | 0 |
| 4.15 | 0.67 | 1.88 | 1.77 | 1.78 | 1.85 | 1.26 | 0.02 | 0.84 | 0.01 | 0 |
| 4.25 | 0.61 | 1.85 | 1.80 | 1.89 | 2.09 | 1.35 | 0.07 | 0.98 | 0 | 0 |
| 4.35 | 0.58 | 1.77 | 1.72 | 1.83 | 1.87 | 1.08 | 0.18 | 1.23 | 0.06 | 0 |
| 4.45 | 0.57 | 1.66 | 1.69 | 1.93 | 1.45 | 0.92 | 0.47 | 1.21 | 0.13 | 0 |
| 4.55 | 0.64 | 1.38 | 1.61 | 1.89 | 1.04 | 0.84 | 0.86 | 1.34 | 0.25 | 0.16 |
| 4.65 | 0.71 | 1.07 | 1.51 | 1.81 | 1.20 | 1.20 | 1.46 | 1.04 | 0.56 | 1.02 |
| 4.75 | 0.84 | 0.76 | 1.31 | 1.81 | 1.52 | 1.74 | 1.87 | 0.70 | 0.69 | 2.40 |
| 4.85 | 1.01 | 0.52 | 0.96 | 1.51 | 1.49 | 2.06 | 2.12 | 0.87 | 0.74 | 3.20 |
| 4.95 | 1.18 | 0.38 | 0.71 | 1.16 | 1.34 | 1.97 | 1.84 | 0.73 | 1.01 | 3.18 |
| 5.05 | 1.36 | 0.34 | 0.51 | 0.82 | 0.94 | 1.45 | 1.53 | 0.90 | 1.29 | 2.16 |
| 5.15 | 1.50 | 0.42 | 0.46 | 0.56 | 0.60 | 1.02 | 1.25 | 0.83 | 2.25 | 1.11 |
| 5.25 | 1.59 | 0.54 | 0.48 | 0.45 | 0.47 | 0.66 | 1.18 | 0.74 | 3.51 | 0.36 |
| 5.35 | 1.62 | 0.71 | 0.58 | 0.43 | 0.45 | 0.58 | 1.18 | 0.54 | 3.85 | 0.03 |
| 5.45 | 1.56 | 0.79 | 0.60 | 0.36 | 0.48 | 0.58 | 0.98 | 0.67 | 2.93 | 0 |
| 5.55 | 1.40 | 0.83 | 0.60 | 0.28 | 0.67 | 0.67 | 0.74 | 0.38 | 1.91 | 0 |
| 5.65 | 1.22 | 0.89 | 0.63 | 0.19 | 0.94 | 0.79 | 0.43 | 0.33 | 1.00 | 0 |
| 5.75 | 1.05 | 0.91 | 0.67 | 0.16 | 1.02 | 0.83 | 0.26 | 0.28 | 0.42 | 0 |
| 5.85 | 0.88 | 0.98 | 0.77 | 0.19 | 0.99 | 0.75 | 0.51 | 0.50 | 0.06 | 0 |
| 5.95 | 0.75 | 1.05 | 0.84 | 0.36 | 0.73 | 0.60 | 0.69 | 0.92 | 0.02 | 0 |

At 1175 K:

| r (Å) | O–O | O–V | O–Nb | O–Sn | V–V | V–Nb | V–Sn | Nb–Nb | Nb–Sn | Sn–Sn |
| --- | --- | --- | --- | --- | --- | --- | --- | --- | --- | --- |
| 1.55 | 0 | 0.86 | 0 | 0 | 0 | 0 | 0 | 0 | 0 | 0 |
| 1.65 | 0 | 6.35 | 0.09 | 0 | 0 | 0 | 0 | 0 | 0 | 0 |
| 1.75 | 0 | 7.23 | 2.99 | 0.03 | 0 | 0 | 0 | 0 | 0 | 0 |
| 1.85 | 0 | 3.31 | 7.27 | 1.09 | 0 | 0 | 0 | 0 | 0 | 0 |
| 1.95 | 0 | 1.67 | 5.33 | 6.46 | 0 | 0 | 0 | 0 | 0 | 0 |
| 2.05 | 0 | 1.00 | 2.85 | 7.75 | 0 | 0 | 0 | 0 | 0 | 0 |
| 2.15 | 0 | 0.50 | 1.34 | 4.50 | 0 | 0 | 0 | 0 | 0 | 0 |
| 2.25 | 0.02 | 0.22 | 0.62 | 1.58 | 0 | 0 | 0 | 0 | 0 | 0 |
| 2.35 | 0.09 | 0.09 | 0.26 | 0.43 | 0 | 0 | 0 | 0 | 0 | 0 |
| 2.45 | 0.37 | 0.04 | 0.09 | 0.14 | 0 | 0 | 0 | 0 | 0 | 0 |
| 2.55 | 1.06 | 0.02 | 0.05 | 0.05 | 0 | 0 | 0 | 0 | 0 | 0 |
| 2.65 | 2.11 | 0.02 | 0.06 | 0.03 | 0 | 0 | 0 | 0 | 0 | 0 |
| 2.75 | 2.89 | 0.05 | 0.06 | 0.01 | 0 | 0 | 0 | 0 | 0 | 0 |
| 2.85 | 3.11 | 0.09 | 0.09 | 0 | 0 | 0 | 0 | 0 | 0 | 0 |
| 2.95 | 2.62 | 0.16 | 0.14 | 0 | 0.03 | 0.01 | 0 | 0 | 0 | 0 |
| 3.05 | 2.00 | 0.27 | 0.20 | 0.01 | 0.13 | 0.06 | 0.07 | 0 | 0.04 | 0 |
| 3.15 | 1.44 | 0.40 | 0.27 | 0.02 | 0.39 | 0.32 | 0.46 | 0 | 0.29 | 0 |
| 3.25 | 1.04 | 0.54 | 0.37 | 0.04 | 0.86 | 1.01 | 1.16 | 0 | 1.43 | 0 |
| 3.35 | 0.85 | 0.74 | 0.46 | 0.15 | 1.53 | 2.20 | 2.73 | 0 | 3.86 | 0 |
| 3.45 | 0.72 | 0.91 | 0.57 | 0.18 | 2.41 | 2.99 | 3.23 | 0 | 5.35 | 0 |
| 3.55 | 0.65 | 1.10 | 0.79 | 0.44 | 2.57 | 3.60 | 3.49 | 0.11 | 5.23 | 0 |
| 3.65 | 0.64 | 1.26 | 0.96 | 0.67 | 1.66 | 3.46 | 3.61 | 0.74 | 2.95 | 0 |
| 3.75 | 0.65 | 1.39 | 1.14 | 0.87 | 0.71 | 2.02 | 2.76 | 1.83 | 0.86 | 0 |
| 3.85 | 0.69 | 1.51 | 1.35 | 1.07 | 0.60 | 0.93 | 1.39 | 2.10 | 0.19 | 0 |
| 3.95 | 0.73 | 1.64 | 1.49 | 1.28 | 0.90 | 0.68 | 0.37 | 1.30 | 0.01 | 0 |
| 4.05 | 0.71 | 1.76 | 1.62 | 1.46 | 1.29 | 0.83 | 0.11 | 0.58 | 0 | 0 |
| 4.15 | 0.67 | 1.82 | 1.73 | 1.63 | 1.79 | 1.17 | 0.09 | 0.76 | 0.05 | 0 |
| 4.25 | 0.60 | 1.82 | 1.72 | 1.75 | 1.95 | 1.26 | 0.10 | 0.97 | 0.05 | 0 |
| 4.35 | 0.58 | 1.76 | 1.74 | 1.80 | 1.78 | 1.07 | 0.20 | 1.05 | 0.10 | 0.04 |
| 4.45 | 0.61 | 1.61 | 1.66 | 1.85 | 1.41 | 1.06 | 0.52 | 1.26 | 0.27 | 0.21 |
| 4.55 | 0.67 | 1.34 | 1.57 | 1.89 | 1.18 | 1.06 | 1.03 | 1.06 | 0.33 | 0.63 |
| 4.65 | 0.74 | 1.07 | 1.46 | 1.90 | 1.26 | 1.20 | 1.45 | 0.83 | 0.38 | 1.06 |
| 4.75 | 0.88 | 0.79 | 1.28 | 1.79 | 1.38 | 1.70 | 1.69 | 0.90 | 0.61 | 2.25 |
| 4.85 | 1.05 | 0.57 | 1.00 | 1.57 | 1.39 | 1.91 | 1.86 | 0.90 | 0.94 | 2.40 |
| 4.95 | 1.20 | 0.45 | 0.76 | 1.23 | 1.24 | 1.72 | 1.81 | 0.85 | 1.09 | 2.84 |
| 5.05 | 1.34 | 0.39 | 0.60 | 0.82 | 0.99 | 1.51 | 1.66 | 0.88 | 1.67 | 2.06 |
| 5.15 | 1.46 | 0.46 | 0.52 | 0.62 | 0.70 | 1.05 | 1.37 | 0.87 | 2.21 | 1.27 |
| 5.25 | 1.53 | 0.58 | 0.50 | 0.50 | 0.52 | 0.75 | 1.23 | 0.68 | 3.12 | 0.51 |
| 5.35 | 1.53 | 0.67 | 0.56 | 0.42 | 0.50 | 0.68 | 1.01 | 0.66 | 3.00 | 0.35 |
| 5.45 | 1.49 | 0.76 | 0.56 | 0.30 | 0.52 | 0.61 | 0.92 | 0.54 | 2.77 | 0 |
| 5.55 | 1.38 | 0.84 | 0.60 | 0.28 | 0.69 | 0.67 | 0.68 | 0.42 | 2.10 | 0 |
| 5.65 | 1.21 | 0.88 | 0.67 | 0.21 | 0.92 | 0.76 | 0.48 | 0.42 | 1.07 | 0 |
| 5.75 | 1.08 | 0.94 | 0.70 | 0.20 | 0.95 | 0.77 | 0.34 | 0.37 | 0.63 | 0 |
| 5.85 | 0.92 | 1.01 | 0.77 | 0.29 | 0.84 | 0.68 | 0.45 | 0.66 | 0.23 | 0 |
| 5.95 | 0.79 | 1.05 | 0.82 | 0.41 | 0.75 | 0.62 | 0.71 | 0.83 | 0.10 | 0 |

At 1475 K:

| r (Å) | O–O | O–V | O–Nb | O–Sn | V–V | V–Nb | V–Sn | Nb–Nb | Nb–Sn | Sn–Sn |
| --- | --- | --- | --- | --- | --- | --- | --- | --- | --- | --- |
| 1.45 | 0 | 0.02 | 0 | 0 | 0 | 0 | 0 | 0 | 0 | 0 |
| 1.55 | 0 | 1.18 | 0 | 0 | 0 | 0 | 0 | 0 | 0 | 0 |
| 1.65 | 0 | 6.01 | 0.29 | 0 | 0 | 0 | 0 | 0 | 0 | 0 |
| 1.75 | 0 | 6.71 | 3.14 | 0.11 | 0 | 0 | 0 | 0 | 0 | 0 |
| 1.85 | 0 | 3.55 | 6.87 | 1.54 | 0 | 0 | 0 | 0 | 0 | 0 |
| 1.95 | 0 | 1.68 | 4.93 | 5.91 | 0 | 0 | 0 | 0 | 0 | 0 |
| 2.05 | 0 | 0.98 | 2.73 | 7.03 | 0 | 0 | 0 | 0 | 0 | 0 |
| 2.15 | 0.01 | 0.52 | 1.52 | 4.35 | 0 | 0 | 0 | 0 | 0 | 0 |
| 2.25 | 0.04 | 0.27 | 0.73 | 1.79 | 0 | 0 | 0 | 0 | 0 | 0 |
| 2.35 | 0.19 | 0.15 | 0.40 | 0.75 | 0 | 0 | 0 | 0 | 0 | 0 |
| 2.45 | 0.53 | 0.10 | 0.22 | 0.25 | 0 | 0 | 0 | 0 | 0 | 0 |
| 2.55 | 1.23 | 0.07 | 0.15 | 0.13 | 0 | 0 | 0 | 0 | 0 | 0 |
| 2.65 | 2.04 | 0.05 | 0.11 | 0.06 | 0.01 | 0 | 0 | 0 | 0 | 0 |
| 2.75 | 2.70 | 0.07 | 0.12 | 0.02 | 0.01 | 0 | 0 | 0 | 0 | 0 |
| 2.85 | 2.86 | 0.13 | 0.14 | 0 | 0.03 | 0.01 | 0.01 | 0 | 0 | 0 |
| 2.95 | 2.52 | 0.19 | 0.17 | 0 | 0.06 | 0.06 | 0 | 0 | 0.02 | 0 |
| 3.05 | 1.95 | 0.28 | 0.20 | 0.03 | 0.17 | 0.21 | 0.14 | 0 | 0.09 | 0 |
| 3.15 | 1.47 | 0.41 | 0.27 | 0.05 | 0.49 | 0.52 | 0.41 | 0 | 0.62 | 0 |
| 3.25 | 1.13 | 0.59 | 0.38 | 0.07 | 0.91 | 1.20 | 1.33 | 0.02 | 1.40 | 0 |
| 3.35 | 0.87 | 0.75 | 0.46 | 0.19 | 1.50 | 2.06 | 2.37 | 0 | 2.91 | 0 |
| 3.45 | 0.77 | 0.91 | 0.60 | 0.28 | 2.21 | 2.92 | 3.31 | 0.10 | 4.73 | 0 |
| 3.55 | 0.69 | 1.08 | 0.76 | 0.44 | 2.39 | 3.38 | 3.56 | 0.52 | 5.03 | 0 |
| 3.65 | 0.66 | 1.29 | 0.96 | 0.63 | 1.56 | 3.48 | 3.66 | 1.19 | 3.22 | 0 |
| 3.75 | 0.67 | 1.35 | 1.14 | 0.92 | 1.00 | 2.16 | 2.62 | 1.77 | 1.59 | 0 |
| 3.85 | 0.67 | 1.48 | 1.27 | 1.09 | 0.79 | 1.19 | 1.22 | 1.53 | 0.29 | 0 |
| 3.95 | 0.71 | 1.59 | 1.43 | 1.25 | 0.99 | 0.79 | 0.56 | 1.14 | 0.18 | 0 |
| 4.05 | 0.70 | 1.69 | 1.54 | 1.42 | 1.35 | 0.84 | 0.22 | 0.68 | 0.06 | 0 |
| 4.15 | 0.66 | 1.74 | 1.66 | 1.60 | 1.62 | 0.95 | 0.16 | 0.56 | 0.04 | 0 |
| 4.25 | 0.62 | 1.77 | 1.66 | 1.78 | 1.76 | 1.03 | 0.21 | 0.73 | 0.19 | 0 |
| 4.35 | 0.60 | 1.67 | 1.68 | 1.78 | 1.68 | 1.07 | 0.35 | 0.92 | 0.14 | 0.09 |
| 4.45 | 0.64 | 1.53 | 1.63 | 1.80 | 1.38 | 1.03 | 0.56 | 0.90 | 0.11 | 0.17 |
| 4.55 | 0.71 | 1.33 | 1.58 | 1.85 | 1.25 | 1.15 | 0.90 | 0.91 | 0.30 | 0.40 |
| 4.65 | 0.79 | 1.08 | 1.40 | 1.72 | 1.21 | 1.34 | 1.35 | 0.90 | 0.51 | 0.99 |
| 4.75 | 0.91 | 0.84 | 1.30 | 1.68 | 1.26 | 1.44 | 1.64 | 1.12 | 0.58 | 1.60 |
| 4.85 | 1.05 | 0.66 | 1.07 | 1.49 | 1.31 | 1.55 | 1.91 | 0.79 | 0.94 | 2.06 |
| 4.95 | 1.18 | 0.53 | 0.84 | 1.25 | 1.19 | 1.63 | 1.79 | 0.89 | 1.35 | 2.62 |
| 5.05 | 1.31 | 0.49 | 0.66 | 0.96 | 0.92 | 1.41 | 1.58 | 1.04 | 1.69 | 2.10 |
| 5.15 | 1.41 | 0.51 | 0.61 | 0.70 | 0.81 | 1.19 | 1.40 | 0.88 | 2.18 | 1.93 |
| 5.25 | 1.46 | 0.59 | 0.58 | 0.53 | 0.63 | 0.90 | 1.11 | 0.75 | 2.74 | 0.96 |
| 5.35 | 1.47 | 0.67 | 0.55 | 0.42 | 0.58 | 0.76 | 1.06 | 0.78 | 2.69 | 0.46 |
| 5.45 | 1.42 | 0.75 | 0.57 | 0.32 | 0.63 | 0.65 | 0.83 | 0.62 | 2.53 | 0.03 |
| 5.55 | 1.34 | 0.82 | 0.63 | 0.30 | 0.69 | 0.66 | 0.69 | 0.56 | 1.97 | 0.03 |
| 5.65 | 1.21 | 0.88 | 0.62 | 0.27 | 0.85 | 0.73 | 0.51 | 0.50 | 1.28 | 0 |
| 5.75 | 1.09 | 0.93 | 0.70 | 0.28 | 0.89 | 0.70 | 0.49 | 0.61 | 0.85 | 0 |
| 5.85 | 0.96 | 0.96 | 0.73 | 0.36 | 0.90 | 0.69 | 0.54 | 0.53 | 0.37 | 0 |
| 5.95 | 0.86 | 1.02 | 0.84 | 0.49 | 0.74 | 0.61 | 0.59 | 0.78 | 0.19 | 0 |

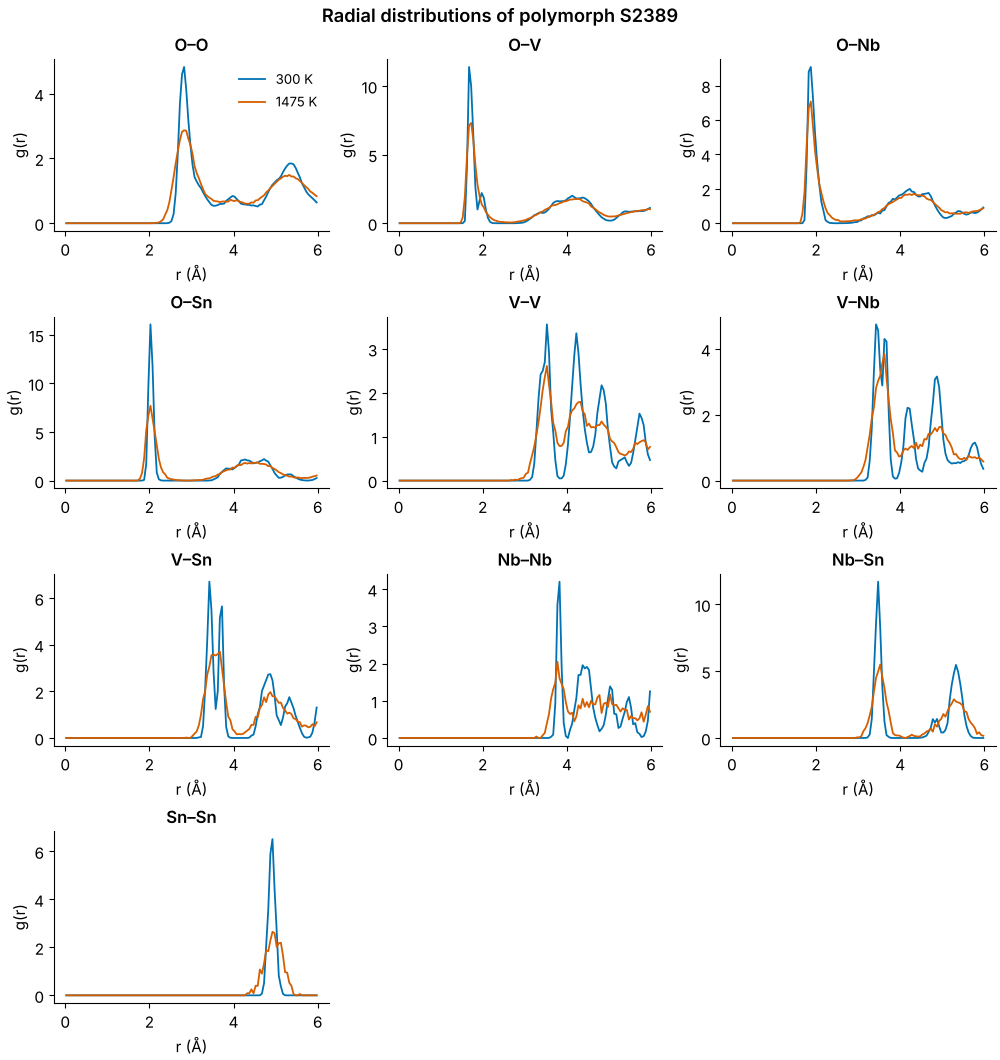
The radial distribution of each pair of elements in polymorph S2389, at 300 and 1475 K.

The number of neighbours is the integral of 4πr²ρ g(r) out to the minimum after the first peak, on the finer steps. A peak under 0.8 doesn't count, and a pair is left out unless g(r), smoothed, then falls to under 1 and under 0.6 of the peak within the range gathered.

| T (K) | Pair | Peak (Å) | Height | Minimum (Å) | Of the second round the first | Of the first round the second |
| --- | --- | --- | --- | --- | --- | --- |
| 300 | O–O | 2.83 | 4.8 | 4.55 | 17.17 | 17.17 |
| 600 | O–O | 2.83 | 4.0 | 4.45 | 16.41 | 16.41 |
| 900 | O–O | 2.83 | 3.5 | 4.40 | 16.02 | 16.02 |
| 1175 | O–O | 2.83 | 3.2 | 4.35 | 15.61 | 15.61 |
| 1475 | O–O | 2.83 | 2.9 | 4.35 | 15.55 | 15.55 |
| 300 | O–V | 1.68 | 11.4 | 2.50 | 1.24 | 4.33 |
| 600 | O–V | 1.68 | 9.9 | 2.55 | 1.24 | 4.33 |
| 900 | O–V | 1.68 | 8.8 | 2.60 | 1.24 | 4.34 |
| 1175 | O–V | 1.73 | 8.3 | 2.60 | 1.24 | 4.34 |
| 1475 | O–V | 1.73 | 7.3 | 2.65 | 1.24 | 4.35 |
| 300 | O–Nb | 1.88 | 9.1 | 2.55 | 0.48 | 5.00 |
| 600 | O–Nb | 1.88 | 8.7 | 2.60 | 0.48 | 5.00 |
| 900 | O–Nb | 1.88 | 8.1 | 2.65 | 0.48 | 5.02 |
| 1175 | O–Nb | 1.88 | 7.6 | 2.60 | 0.48 | 5.01 |
| 1475 | O–Nb | 1.88 | 7.1 | 2.70 | 0.49 | 5.11 |
| 300 | O–Sn | 2.02 | 16.1 | 2.45 | 0.29 | 6.00 |
| 600 | O–Sn | 2.02 | 12.2 | 2.70 | 0.29 | 6.00 |
| 900 | O–Sn | 2.02 | 10.1 | 2.75 | 0.29 | 6.00 |
| 1175 | O–Sn | 2.02 | 8.7 | 2.85 | 0.29 | 6.00 |
| 1475 | O–Sn | 2.02 | 7.7 | 2.90 | 0.29 | 5.99 |
| 300 | V–V | 3.53 | 3.6 | 3.90 | 2.34 | 2.34 |
| 600 | V–V | 3.53 | 3.3 | 3.85 | 2.34 | 2.34 |
| 900 | V–V | 3.53 | 3.1 | 3.85 | 2.36 | 2.36 |
| 1175 | V–V | 3.48 | 2.7 | 3.85 | 2.36 | 2.36 |
| 1475 | V–V | 3.53 | 2.6 | 3.90 | 2.49 | 2.49 |
| 300 | V–Nb | 3.43 | 4.7 | 3.90 | 1.25 | 3.76 |
| 600 | V–Nb | 3.62 | 4.1 | 3.95 | 1.28 | 3.84 |
| 900 | V–Nb | 3.62 | 3.8 | 3.95 | 1.29 | 3.88 |
| 1175 | V–Nb | 3.58 | 4.0 | 4.00 | 1.34 | 4.01 |
| 1475 | V–Nb | 3.62 | 3.9 | 4.00 | 1.38 | 4.15 |
| 600 | V–Sn | 3.43 | 4.7 | 4.10 | 0.75 | 4.50 |
| 900 | V–Sn | 3.43 | 3.8 | 4.15 | 0.75 | 4.50 |
| 1175 | V–Sn | 3.62 | 3.6 | 4.20 | 0.75 | 4.53 |
| 1475 | V–Sn | 3.68 | 3.7 | 4.20 | 0.76 | 4.54 |
| 300 | Nb–Nb | 3.83 | 4.2 | 4.05 | 0.50 | 0.50 |
| 600 | Nb–Nb | 3.83 | 3.2 | 4.05 | 0.53 | 0.53 |
| 900 | Nb–Nb | 3.83 | 2.7 | 4.10 | 0.58 | 0.58 |
| 1175 | Nb–Nb | 3.83 | 2.1 | 4.10 | 0.60 | 0.60 |
| 1475 | Nb–Nb | 3.78 | 2.0 | 4.20 | 0.67 | 0.67 |
| 300 | Nb–Sn | 3.48 | 11.7 | 3.90 | 0.75 | 1.50 |
| 600 | Nb–Sn | 3.48 | 8.3 | 3.95 | 0.75 | 1.50 |
| 900 | Nb–Sn | 3.43 | 6.7 | 4.10 | 0.75 | 1.50 |
| 1175 | Nb–Sn | 3.48 | 5.4 | 4.05 | 0.75 | 1.50 |
| 1475 | Nb–Sn | 3.53 | 5.5 | 4.15 | 0.75 | 1.51 |
| 300 | Sn–Sn | 4.93 | 6.5 | 5.35 | 1.00 | 1.00 |
| 600 | Sn–Sn | 4.98 | 4.1 | 5.45 | 1.00 | 1.00 |
| 900 | Sn–Sn | 4.93 | 3.9 | 5.55 | 1.00 | 1.00 |
| 1175 | Sn–Sn | 4.93 | 3.1 | 5.55 | 1.00 | 1.00 |
| 1475 | Sn–Sn | 4.93 | 2.6 | 5.75 | 1.00 | 1.00 |

### Vibrational spectra

Each element's spectrum is the power of the Fourier transform of its velocities, in overlapping windows of 4 ps, with the frequencies corrected for the time step. For comparison the 1440 harmonic modes of the same box were found at 0 K by finite displacements, up to 30.8 THz, and none is imaginary beyond 0.3i THz. The difference between the two is from expansion and anharmonic motion.

The spectrum of O in 1/THz, smoothed by a Gaussian of σ = 0.30 THz, up to 35.2 THz and without the empty rows:

| THz | Harmonic | 300 K | 600 K | 900 K | 1175 K | 1475 K |
| --- | --- | --- | --- | --- | --- | --- |
| 0.25 | 0.001 | 0.000 | 0.000 | 0.000 | 0.000 | 0.000 |
| 0.75 | 0.001 | 0.001 | 0.001 | 0.001 | 0.002 | 0.003 |
| 1.25 | 0.010 | 0.010 | 0.010 | 0.009 | 0.009 | 0.011 |
| 1.75 | 0.026 | 0.025 | 0.026 | 0.024 | 0.023 | 0.024 |
| 2.25 | 0.036 | 0.033 | 0.037 | 0.034 | 0.032 | 0.034 |
| 2.75 | 0.043 | 0.043 | 0.040 | 0.043 | 0.041 | 0.042 |
| 3.25 | 0.054 | 0.054 | 0.049 | 0.051 | 0.050 | 0.050 |
| 3.75 | 0.056 | 0.055 | 0.052 | 0.054 | 0.056 | 0.055 |
| 4.25 | 0.055 | 0.058 | 0.055 | 0.058 | 0.060 | 0.059 |
| 4.75 | 0.058 | 0.062 | 0.060 | 0.060 | 0.062 | 0.061 |
| 5.25 | 0.059 | 0.060 | 0.062 | 0.063 | 0.064 | 0.063 |
| 5.75 | 0.062 | 0.062 | 0.066 | 0.068 | 0.067 | 0.066 |
| 6.25 | 0.075 | 0.070 | 0.071 | 0.073 | 0.070 | 0.069 |
| 6.75 | 0.074 | 0.071 | 0.070 | 0.073 | 0.070 | 0.068 |
| 7.25 | 0.066 | 0.068 | 0.065 | 0.069 | 0.069 | 0.067 |
| 7.75 | 0.056 | 0.059 | 0.062 | 0.064 | 0.065 | 0.067 |
| 8.25 | 0.062 | 0.063 | 0.065 | 0.066 | 0.067 | 0.069 |
| 8.75 | 0.079 | 0.073 | 0.072 | 0.073 | 0.074 | 0.073 |
| 9.25 | 0.076 | 0.073 | 0.075 | 0.076 | 0.078 | 0.076 |
| 9.75 | 0.070 | 0.071 | 0.075 | 0.075 | 0.077 | 0.076 |
| 10.25 | 0.067 | 0.068 | 0.075 | 0.073 | 0.075 | 0.073 |
| 10.75 | 0.058 | 0.064 | 0.070 | 0.069 | 0.069 | 0.066 |
| 11.25 | 0.052 | 0.059 | 0.060 | 0.062 | 0.059 | 0.056 |
| 11.75 | 0.061 | 0.058 | 0.054 | 0.051 | 0.049 | 0.047 |
| 12.25 | 0.049 | 0.048 | 0.045 | 0.040 | 0.039 | 0.038 |
| 12.75 | 0.041 | 0.039 | 0.035 | 0.032 | 0.031 | 0.032 |
| 13.25 | 0.036 | 0.030 | 0.029 | 0.026 | 0.026 | 0.027 |
| 13.75 | 0.028 | 0.024 | 0.023 | 0.022 | 0.022 | 0.023 |
| 14.25 | 0.019 | 0.019 | 0.018 | 0.019 | 0.018 | 0.019 |
| 14.75 | 0.017 | 0.017 | 0.016 | 0.015 | 0.015 | 0.017 |
| 15.25 | 0.018 | 0.014 | 0.012 | 0.012 | 0.013 | 0.015 |
| 15.75 | 0.006 | 0.009 | 0.009 | 0.010 | 0.011 | 0.013 |
| 16.25 | 0.006 | 0.006 | 0.007 | 0.008 | 0.010 | 0.012 |
| 16.75 | 0.001 | 0.004 | 0.006 | 0.008 | 0.010 | 0.012 |
| 17.25 | 0.002 | 0.005 | 0.006 | 0.008 | 0.010 | 0.013 |
| 17.75 | 0.006 | 0.007 | 0.008 | 0.009 | 0.011 | 0.013 |
| 18.25 | 0.005 | 0.007 | 0.008 | 0.010 | 0.011 | 0.014 |
| 18.75 | 0.011 | 0.010 | 0.010 | 0.012 | 0.013 | 0.015 |
| 19.25 | 0.015 | 0.013 | 0.013 | 0.013 | 0.014 | 0.016 |
| 19.75 | 0.014 | 0.013 | 0.014 | 0.014 | 0.015 | 0.017 |
| 20.25 | 0.009 | 0.012 | 0.013 | 0.015 | 0.017 | 0.019 |
| 20.75 | 0.007 | 0.011 | 0.014 | 0.016 | 0.018 | 0.020 |
| 21.25 | 0.008 | 0.014 | 0.016 | 0.018 | 0.020 | 0.020 |
| 21.75 | 0.015 | 0.019 | 0.019 | 0.020 | 0.021 | 0.021 |
| 22.25 | 0.019 | 0.021 | 0.021 | 0.021 | 0.021 | 0.020 |
| 22.75 | 0.022 | 0.024 | 0.022 | 0.021 | 0.020 | 0.020 |
| 23.25 | 0.026 | 0.023 | 0.021 | 0.020 | 0.020 | 0.019 |
| 23.75 | 0.024 | 0.020 | 0.020 | 0.020 | 0.021 | 0.020 |
| 24.25 | 0.017 | 0.019 | 0.019 | 0.020 | 0.020 | 0.020 |
| 24.75 | 0.014 | 0.019 | 0.020 | 0.020 | 0.019 | 0.020 |
| 25.25 | 0.018 | 0.021 | 0.020 | 0.019 | 0.019 | 0.020 |
| 25.75 | 0.022 | 0.017 | 0.015 | 0.018 | 0.020 | 0.021 |
| 26.25 | 0.015 | 0.010 | 0.013 | 0.021 | 0.022 | 0.022 |
| 26.75 | 0.005 | 0.009 | 0.021 | 0.027 | 0.025 | 0.022 |
| 27.25 | 0.006 | 0.023 | 0.034 | 0.031 | 0.027 | 0.021 |
| 27.75 | 0.028 | 0.038 | 0.039 | 0.031 | 0.025 | 0.021 |
| 28.25 | 0.044 | 0.042 | 0.036 | 0.027 | 0.023 | 0.020 |
| 28.75 | 0.050 | 0.041 | 0.029 | 0.023 | 0.021 | 0.017 |
| 29.25 | 0.045 | 0.029 | 0.025 | 0.019 | 0.016 | 0.013 |
| 29.75 | 0.030 | 0.026 | 0.021 | 0.013 | 0.011 | 0.009 |
| 30.25 | 0.030 | 0.020 | 0.011 | 0.008 | 0.007 | 0.007 |
| 30.75 | 0.014 | 0.007 | 0.005 | 0.004 | 0.005 | 0.005 |
| 31.25 | 0.001 | 0.002 | 0.003 | 0.003 | 0.003 | 0.003 |
| 31.75 | 0.000 | 0.001 | 0.002 | 0.002 | 0.003 | 0.003 |
| 32.25 | 0.000 | 0.001 | 0.001 | 0.002 | 0.002 | 0.002 |
| 32.75 | 0.000 | 0.001 | 0.001 | 0.002 | 0.002 | 0.002 |
| 33.25 | 0.000 | 0.001 | 0.001 | 0.001 | 0.001 | 0.002 |
| 33.75 | 0.000 | 0.000 | 0.001 | 0.001 | 0.001 | 0.001 |
| 34.25 | 0.000 | 0.000 | 0.001 | 0.001 | 0.001 | 0.001 |
| 34.75 | 0.000 | 0.000 | 0.001 | 0.001 | 0.001 | 0.001 |
| 35.25 | 0.000 | 0.000 | 0.001 | 0.001 | 0.001 | 0.001 |

The spectrum of V in 1/THz, smoothed by a Gaussian of σ = 0.30 THz, up to 35.2 THz and without the empty rows:

| THz | Harmonic | 300 K | 600 K | 900 K | 1175 K | 1475 K |
| --- | --- | --- | --- | --- | --- | --- |
| 0.25 | 0.003 | 0.000 | 0.000 | 0.000 | 0.000 | 0.001 |
| 0.75 | 0.002 | 0.003 | 0.003 | 0.003 | 0.004 | 0.007 |
| 1.25 | 0.022 | 0.024 | 0.024 | 0.021 | 0.022 | 0.028 |
| 1.75 | 0.056 | 0.054 | 0.057 | 0.052 | 0.052 | 0.057 |
| 2.25 | 0.069 | 0.066 | 0.075 | 0.070 | 0.070 | 0.075 |
| 2.75 | 0.070 | 0.073 | 0.072 | 0.079 | 0.079 | 0.081 |
| 3.25 | 0.077 | 0.081 | 0.075 | 0.082 | 0.084 | 0.083 |
| 3.75 | 0.071 | 0.073 | 0.070 | 0.074 | 0.079 | 0.081 |
| 4.25 | 0.059 | 0.064 | 0.064 | 0.069 | 0.075 | 0.074 |
| 4.75 | 0.053 | 0.058 | 0.060 | 0.063 | 0.067 | 0.067 |
| 5.25 | 0.046 | 0.049 | 0.052 | 0.056 | 0.060 | 0.059 |
| 5.75 | 0.042 | 0.045 | 0.049 | 0.055 | 0.058 | 0.059 |
| 6.25 | 0.047 | 0.046 | 0.049 | 0.057 | 0.059 | 0.060 |
| 6.75 | 0.049 | 0.050 | 0.055 | 0.062 | 0.062 | 0.060 |
| 7.25 | 0.053 | 0.057 | 0.058 | 0.064 | 0.063 | 0.058 |
| 7.75 | 0.048 | 0.053 | 0.056 | 0.059 | 0.058 | 0.057 |
| 8.25 | 0.044 | 0.050 | 0.055 | 0.056 | 0.054 | 0.055 |
| 8.75 | 0.051 | 0.053 | 0.057 | 0.054 | 0.052 | 0.053 |
| 9.25 | 0.053 | 0.056 | 0.060 | 0.056 | 0.053 | 0.051 |
| 9.75 | 0.064 | 0.061 | 0.062 | 0.055 | 0.053 | 0.051 |
| 10.25 | 0.070 | 0.062 | 0.060 | 0.053 | 0.053 | 0.051 |
| 10.75 | 0.062 | 0.058 | 0.055 | 0.050 | 0.049 | 0.048 |
| 11.25 | 0.061 | 0.052 | 0.047 | 0.046 | 0.045 | 0.045 |
| 11.75 | 0.053 | 0.045 | 0.042 | 0.040 | 0.040 | 0.042 |
| 12.25 | 0.035 | 0.037 | 0.037 | 0.037 | 0.037 | 0.040 |
| 12.75 | 0.035 | 0.036 | 0.036 | 0.036 | 0.036 | 0.037 |
| 13.25 | 0.043 | 0.037 | 0.036 | 0.035 | 0.035 | 0.034 |
| 13.75 | 0.038 | 0.033 | 0.035 | 0.036 | 0.034 | 0.031 |
| 14.25 | 0.023 | 0.034 | 0.038 | 0.034 | 0.031 | 0.026 |
| 14.75 | 0.050 | 0.046 | 0.038 | 0.030 | 0.027 | 0.023 |
| 15.25 | 0.061 | 0.039 | 0.028 | 0.023 | 0.022 | 0.020 |
| 15.75 | 0.015 | 0.021 | 0.018 | 0.018 | 0.017 | 0.018 |
| 16.25 | 0.014 | 0.013 | 0.013 | 0.013 | 0.015 | 0.017 |
| 16.75 | 0.003 | 0.008 | 0.010 | 0.012 | 0.014 | 0.016 |
| 17.25 | 0.002 | 0.007 | 0.009 | 0.012 | 0.013 | 0.016 |
| 17.75 | 0.008 | 0.009 | 0.010 | 0.012 | 0.013 | 0.015 |
| 18.25 | 0.007 | 0.010 | 0.011 | 0.013 | 0.014 | 0.016 |
| 18.75 | 0.017 | 0.013 | 0.013 | 0.015 | 0.015 | 0.016 |
| 19.25 | 0.022 | 0.017 | 0.015 | 0.015 | 0.016 | 0.017 |
| 19.75 | 0.018 | 0.016 | 0.016 | 0.016 | 0.016 | 0.018 |
| 20.25 | 0.011 | 0.013 | 0.015 | 0.016 | 0.017 | 0.018 |
| 20.75 | 0.007 | 0.011 | 0.014 | 0.017 | 0.019 | 0.019 |
| 21.25 | 0.008 | 0.015 | 0.017 | 0.019 | 0.020 | 0.020 |
| 21.75 | 0.015 | 0.019 | 0.019 | 0.020 | 0.021 | 0.021 |
| 22.25 | 0.020 | 0.022 | 0.021 | 0.022 | 0.022 | 0.021 |
| 22.75 | 0.023 | 0.024 | 0.023 | 0.023 | 0.023 | 0.022 |
| 23.25 | 0.026 | 0.024 | 0.025 | 0.026 | 0.025 | 0.022 |
| 23.75 | 0.026 | 0.026 | 0.027 | 0.027 | 0.026 | 0.021 |
| 24.25 | 0.023 | 0.027 | 0.027 | 0.027 | 0.025 | 0.021 |
| 24.75 | 0.021 | 0.028 | 0.029 | 0.026 | 0.022 | 0.019 |
| 25.25 | 0.027 | 0.030 | 0.027 | 0.021 | 0.018 | 0.016 |
| 25.75 | 0.032 | 0.025 | 0.018 | 0.016 | 0.015 | 0.015 |
| 26.25 | 0.022 | 0.012 | 0.011 | 0.014 | 0.013 | 0.013 |
| 26.75 | 0.006 | 0.007 | 0.012 | 0.014 | 0.012 | 0.011 |
| 27.25 | 0.004 | 0.012 | 0.017 | 0.014 | 0.011 | 0.010 |
| 27.75 | 0.013 | 0.017 | 0.017 | 0.012 | 0.010 | 0.010 |
| 28.25 | 0.017 | 0.017 | 0.013 | 0.010 | 0.009 | 0.010 |
| 28.75 | 0.016 | 0.015 | 0.009 | 0.010 | 0.010 | 0.009 |
| 29.25 | 0.016 | 0.011 | 0.011 | 0.010 | 0.008 | 0.007 |
| 29.75 | 0.013 | 0.014 | 0.012 | 0.007 | 0.005 | 0.006 |
| 30.25 | 0.019 | 0.012 | 0.007 | 0.004 | 0.003 | 0.004 |
| 30.75 | 0.010 | 0.004 | 0.003 | 0.002 | 0.002 | 0.003 |
| 31.25 | 0.001 | 0.001 | 0.001 | 0.002 | 0.002 | 0.002 |
| 31.75 | 0.000 | 0.001 | 0.001 | 0.001 | 0.001 | 0.002 |
| 32.25 | 0.000 | 0.000 | 0.001 | 0.001 | 0.001 | 0.001 |
| 32.75 | 0.000 | 0.000 | 0.001 | 0.001 | 0.001 | 0.001 |
| 33.25 | 0.000 | 0.000 | 0.000 | 0.001 | 0.001 | 0.001 |
| 33.75 | 0.000 | 0.000 | 0.000 | 0.001 | 0.001 | 0.001 |
| 34.25 | 0.000 | 0.000 | 0.000 | 0.000 | 0.001 | 0.001 |
| 34.75 | 0.000 | 0.000 | 0.000 | 0.000 | 0.001 | 0.001 |
| 35.25 | 0.000 | 0.000 | 0.000 | 0.000 | 0.000 | 0.001 |

The spectrum of Nb in 1/THz, smoothed by a Gaussian of σ = 0.30 THz, up to 35.2 THz and without the empty rows:

| THz | Harmonic | 300 K | 600 K | 900 K | 1175 K | 1475 K |
| --- | --- | --- | --- | --- | --- | --- |
| 0.25 | 0.006 | 0.000 | 0.000 | 0.001 | 0.001 | 0.003 |
| 0.75 | 0.005 | 0.007 | 0.007 | 0.008 | 0.010 | 0.017 |
| 1.25 | 0.052 | 0.054 | 0.056 | 0.054 | 0.056 | 0.069 |
| 1.75 | 0.130 | 0.120 | 0.138 | 0.132 | 0.129 | 0.135 |
| 2.25 | 0.146 | 0.141 | 0.164 | 0.163 | 0.158 | 0.154 |
| 2.75 | 0.128 | 0.139 | 0.132 | 0.150 | 0.142 | 0.146 |
| 3.25 | 0.129 | 0.137 | 0.126 | 0.132 | 0.131 | 0.132 |
| 3.75 | 0.119 | 0.123 | 0.116 | 0.111 | 0.120 | 0.113 |
| 4.25 | 0.104 | 0.113 | 0.099 | 0.104 | 0.106 | 0.097 |
| 4.75 | 0.092 | 0.098 | 0.090 | 0.092 | 0.093 | 0.090 |
| 5.25 | 0.081 | 0.081 | 0.083 | 0.083 | 0.083 | 0.086 |
| 5.75 | 0.076 | 0.076 | 0.084 | 0.085 | 0.081 | 0.080 |
| 6.25 | 0.081 | 0.077 | 0.079 | 0.085 | 0.080 | 0.076 |
| 6.75 | 0.072 | 0.071 | 0.070 | 0.075 | 0.074 | 0.068 |
| 7.25 | 0.062 | 0.062 | 0.063 | 0.060 | 0.066 | 0.060 |
| 7.75 | 0.057 | 0.057 | 0.058 | 0.051 | 0.055 | 0.054 |
| 8.25 | 0.055 | 0.054 | 0.055 | 0.048 | 0.048 | 0.048 |
| 8.75 | 0.052 | 0.046 | 0.046 | 0.044 | 0.044 | 0.042 |
| 9.25 | 0.043 | 0.038 | 0.039 | 0.040 | 0.040 | 0.038 |
| 9.75 | 0.035 | 0.034 | 0.035 | 0.034 | 0.035 | 0.035 |
| 10.25 | 0.029 | 0.029 | 0.033 | 0.030 | 0.030 | 0.033 |
| 10.75 | 0.023 | 0.024 | 0.029 | 0.027 | 0.027 | 0.029 |
| 11.25 | 0.027 | 0.027 | 0.026 | 0.027 | 0.027 | 0.028 |
| 11.75 | 0.033 | 0.030 | 0.028 | 0.027 | 0.027 | 0.027 |
| 12.25 | 0.024 | 0.027 | 0.026 | 0.026 | 0.025 | 0.027 |
| 12.75 | 0.024 | 0.027 | 0.025 | 0.024 | 0.024 | 0.025 |
| 13.25 | 0.028 | 0.027 | 0.025 | 0.022 | 0.023 | 0.022 |
| 13.75 | 0.031 | 0.026 | 0.024 | 0.021 | 0.021 | 0.019 |
| 14.25 | 0.024 | 0.022 | 0.021 | 0.019 | 0.019 | 0.017 |
| 14.75 | 0.021 | 0.021 | 0.018 | 0.016 | 0.016 | 0.015 |
| 15.25 | 0.021 | 0.017 | 0.013 | 0.013 | 0.012 | 0.013 |
| 15.75 | 0.008 | 0.011 | 0.010 | 0.010 | 0.010 | 0.011 |
| 16.25 | 0.008 | 0.008 | 0.008 | 0.008 | 0.009 | 0.010 |
| 16.75 | 0.002 | 0.004 | 0.006 | 0.007 | 0.008 | 0.009 |
| 17.25 | 0.000 | 0.003 | 0.005 | 0.006 | 0.007 | 0.008 |
| 17.75 | 0.002 | 0.004 | 0.005 | 0.006 | 0.007 | 0.008 |
| 18.25 | 0.003 | 0.004 | 0.005 | 0.006 | 0.007 | 0.008 |
| 18.75 | 0.006 | 0.005 | 0.006 | 0.007 | 0.007 | 0.008 |
| 19.25 | 0.008 | 0.007 | 0.007 | 0.008 | 0.008 | 0.010 |
| 19.75 | 0.007 | 0.007 | 0.008 | 0.009 | 0.009 | 0.011 |
| 20.25 | 0.005 | 0.008 | 0.009 | 0.010 | 0.011 | 0.012 |
| 20.75 | 0.005 | 0.008 | 0.010 | 0.012 | 0.013 | 0.013 |
| 21.25 | 0.006 | 0.011 | 0.013 | 0.015 | 0.015 | 0.013 |
| 21.75 | 0.011 | 0.015 | 0.016 | 0.016 | 0.015 | 0.012 |
| 22.25 | 0.015 | 0.017 | 0.017 | 0.015 | 0.012 | 0.010 |
| 22.75 | 0.019 | 0.020 | 0.015 | 0.012 | 0.009 | 0.007 |
| 23.25 | 0.023 | 0.016 | 0.010 | 0.008 | 0.006 | 0.005 |
| 23.75 | 0.015 | 0.009 | 0.006 | 0.005 | 0.005 | 0.004 |
| 24.25 | 0.006 | 0.005 | 0.004 | 0.003 | 0.003 | 0.004 |
| 24.75 | 0.002 | 0.002 | 0.002 | 0.003 | 0.003 | 0.003 |
| 25.25 | 0.001 | 0.002 | 0.002 | 0.002 | 0.003 | 0.003 |
| 25.75 | 0.001 | 0.001 | 0.002 | 0.002 | 0.003 | 0.003 |
| 26.25 | 0.001 | 0.001 | 0.002 | 0.003 | 0.003 | 0.003 |
| 26.75 | 0.000 | 0.001 | 0.003 | 0.004 | 0.003 | 0.003 |
| 27.25 | 0.001 | 0.003 | 0.004 | 0.004 | 0.003 | 0.003 |
| 27.75 | 0.004 | 0.005 | 0.004 | 0.003 | 0.003 | 0.003 |
| 28.25 | 0.005 | 0.005 | 0.004 | 0.003 | 0.003 | 0.003 |
| 28.75 | 0.004 | 0.004 | 0.003 | 0.003 | 0.002 | 0.002 |
| 29.25 | 0.004 | 0.003 | 0.003 | 0.002 | 0.002 | 0.002 |
| 29.75 | 0.003 | 0.003 | 0.002 | 0.002 | 0.001 | 0.001 |
| 30.25 | 0.004 | 0.002 | 0.001 | 0.001 | 0.001 | 0.001 |
| 30.75 | 0.002 | 0.001 | 0.001 | 0.001 | 0.001 | 0.001 |
| 31.25 | 0.000 | 0.000 | 0.000 | 0.000 | 0.001 | 0.001 |
| 31.75 | 0.000 | 0.000 | 0.000 | 0.000 | 0.000 | 0.001 |

The spectrum of Sn in 1/THz, smoothed by a Gaussian of σ = 0.30 THz, up to 35.2 THz and without the empty rows:

| THz | Harmonic | 300 K | 600 K | 900 K | 1175 K | 1475 K |
| --- | --- | --- | --- | --- | --- | --- |
| 0.25 | 0.008 | 0.000 | 0.000 | 0.001 | 0.001 | 0.002 |
| 0.75 | 0.007 | 0.010 | 0.009 | 0.010 | 0.012 | 0.018 |
| 1.25 | 0.060 | 0.075 | 0.072 | 0.058 | 0.063 | 0.081 |
| 1.75 | 0.137 | 0.147 | 0.164 | 0.137 | 0.141 | 0.167 |
| 2.25 | 0.152 | 0.148 | 0.181 | 0.162 | 0.173 | 0.192 |
| 2.75 | 0.137 | 0.141 | 0.143 | 0.164 | 0.175 | 0.174 |
| 3.25 | 0.151 | 0.143 | 0.144 | 0.173 | 0.172 | 0.160 |
| 3.75 | 0.136 | 0.129 | 0.128 | 0.145 | 0.150 | 0.136 |
| 4.25 | 0.115 | 0.120 | 0.108 | 0.117 | 0.119 | 0.121 |
| 4.75 | 0.100 | 0.112 | 0.108 | 0.114 | 0.114 | 0.117 |
| 5.25 | 0.116 | 0.123 | 0.123 | 0.123 | 0.120 | 0.119 |
| 5.75 | 0.125 | 0.123 | 0.122 | 0.118 | 0.110 | 0.111 |
| 6.25 | 0.100 | 0.098 | 0.099 | 0.096 | 0.092 | 0.092 |
| 6.75 | 0.086 | 0.084 | 0.085 | 0.082 | 0.078 | 0.069 |
| 7.25 | 0.071 | 0.066 | 0.065 | 0.064 | 0.063 | 0.053 |
| 7.75 | 0.037 | 0.046 | 0.049 | 0.051 | 0.048 | 0.042 |
| 8.25 | 0.041 | 0.042 | 0.045 | 0.041 | 0.036 | 0.034 |
| 8.75 | 0.042 | 0.038 | 0.036 | 0.033 | 0.029 | 0.028 |
| 9.25 | 0.032 | 0.036 | 0.029 | 0.028 | 0.025 | 0.023 |
| 9.75 | 0.042 | 0.033 | 0.025 | 0.022 | 0.022 | 0.021 |
| 10.25 | 0.041 | 0.024 | 0.020 | 0.018 | 0.020 | 0.019 |
| 10.75 | 0.018 | 0.015 | 0.016 | 0.016 | 0.017 | 0.017 |
| 11.25 | 0.007 | 0.011 | 0.013 | 0.016 | 0.018 | 0.017 |
| 11.75 | 0.009 | 0.012 | 0.016 | 0.018 | 0.019 | 0.019 |
| 12.25 | 0.011 | 0.019 | 0.022 | 0.020 | 0.021 | 0.020 |
| 12.75 | 0.020 | 0.029 | 0.027 | 0.025 | 0.022 | 0.019 |
| 13.25 | 0.034 | 0.031 | 0.028 | 0.026 | 0.022 | 0.019 |
| 13.75 | 0.039 | 0.032 | 0.027 | 0.025 | 0.020 | 0.017 |
| 14.25 | 0.040 | 0.031 | 0.023 | 0.021 | 0.017 | 0.015 |
| 14.75 | 0.042 | 0.028 | 0.019 | 0.015 | 0.014 | 0.013 |
| 15.25 | 0.022 | 0.018 | 0.012 | 0.011 | 0.010 | 0.009 |
| 15.75 | 0.003 | 0.007 | 0.007 | 0.008 | 0.008 | 0.007 |
| 16.25 | 0.000 | 0.004 | 0.005 | 0.006 | 0.006 | 0.006 |
| 16.75 | 0.000 | 0.002 | 0.003 | 0.004 | 0.005 | 0.005 |
| 17.25 | 0.000 | 0.002 | 0.002 | 0.003 | 0.004 | 0.004 |
| 17.75 | 0.000 | 0.001 | 0.002 | 0.002 | 0.003 | 0.003 |
| 18.25 | 0.000 | 0.001 | 0.002 | 0.002 | 0.003 | 0.003 |
| 18.75 | 0.000 | 0.001 | 0.001 | 0.002 | 0.002 | 0.002 |
| 19.25 | 0.001 | 0.001 | 0.001 | 0.002 | 0.002 | 0.002 |
| 19.75 | 0.000 | 0.001 | 0.001 | 0.001 | 0.002 | 0.002 |
| 20.25 | 0.000 | 0.001 | 0.001 | 0.001 | 0.001 | 0.002 |
| 20.75 | 0.000 | 0.000 | 0.001 | 0.001 | 0.001 | 0.001 |
| 21.25 | 0.000 | 0.001 | 0.001 | 0.001 | 0.001 | 0.001 |
| 21.75 | 0.000 | 0.001 | 0.001 | 0.001 | 0.001 | 0.001 |
| 22.25 | 0.000 | 0.001 | 0.001 | 0.001 | 0.001 | 0.001 |
| 22.75 | 0.000 | 0.001 | 0.001 | 0.001 | 0.001 | 0.001 |
| 23.25 | 0.000 | 0.001 | 0.001 | 0.001 | 0.001 | 0.001 |
| 23.75 | 0.000 | 0.000 | 0.001 | 0.001 | 0.001 | 0.001 |
| 24.25 | 0.000 | 0.000 | 0.000 | 0.001 | 0.001 | 0.001 |
| 24.75 | 0.000 | 0.000 | 0.000 | 0.000 | 0.001 | 0.001 |
| 25.25 | 0.000 | 0.000 | 0.000 | 0.000 | 0.000 | 0.001 |
| 25.75 | 0.000 | 0.000 | 0.000 | 0.000 | 0.001 | 0.001 |
| 26.25 | 0.000 | 0.000 | 0.000 | 0.001 | 0.001 | 0.001 |
| 26.75 | 0.000 | 0.000 | 0.001 | 0.001 | 0.001 | 0.001 |
| 27.25 | 0.000 | 0.001 | 0.001 | 0.001 | 0.001 | 0.001 |
| 27.75 | 0.001 | 0.001 | 0.002 | 0.002 | 0.001 | 0.001 |
| 28.25 | 0.002 | 0.002 | 0.002 | 0.001 | 0.001 | 0.001 |
| 28.75 | 0.002 | 0.002 | 0.001 | 0.001 | 0.001 | 0.001 |
| 29.25 | 0.002 | 0.001 | 0.001 | 0.001 | 0.001 | 0.001 |
| 29.75 | 0.001 | 0.001 | 0.001 | 0.000 | 0.000 | 0.000 |
| 30.25 | 0.001 | 0.000 | 0.000 | 0.000 | 0.000 | 0.000 |

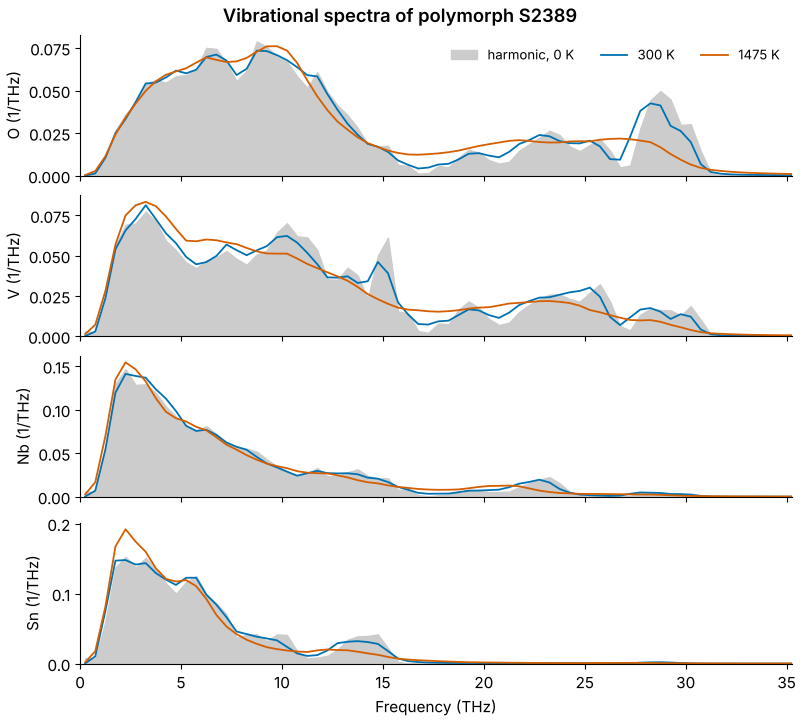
Each element's vibrational spectrum in polymorph S2389, from its velocities at 300 and 1475 K, over the harmonic spectrum of the same box at 0 K (grey). Each curve has an area of 1.

Each element's mean frequency is the first moment of its spectrum before smoothing, from 0.2 THz to a quarter above the highest harmonic mode. Broad tails count in it, so it can rise while the peaks fall. The table has it in THz, with the error from the scatter between parts of the run, and its change from the harmonic one.

| Element | Harmonic | 300 K | 600 K | 900 K | 1175 K | 1475 K |
| --- | --- | --- | --- | --- | --- | --- |
| O | 12.66 | 12.62 ± 0.08 (−0.3%) | 12.54 ± 0.02 (−0.9%) | 12.34 ± 0.12 (−2.5%) | 12.24 ± 0.04 (−3.3%) | 12.16 ± 0.03 (−3.9%) |
| V | 11.72 | 11.66 ± 0.07 (−0.6%) | 11.44 ± 0.06 (−2.5%) | 11.19 ± 0.17 (−4.5%) | 10.99 ± 0.06 (−6.3%) | 10.81 ± 0.06 (−7.8%) |
| Nb | 7.42 | 7.44 ± 0.06 (+0.4%) | 7.31 ± 0.10 (−1.4%) | 7.22 ± 0.12 (−2.6%) | 7.21 ± 0.04 (−2.7%) | 7.15 ± 0.04 (−3.6%) |
| Sn | 5.93 | 5.88 ± 0.07 (−0.8%) | 5.70 ± 0.07 (−3.8%) | 5.71 ± 0.05 (−3.7%) | 5.60 ± 0.06 (−5.5%) | 5.40 ± 0.04 (−8.9%) |

## Field gradients and hyperfine fields at the nuclei of Nb2V6SnO21, polymorph S2389

A nucleus with a spin above 1/2 isn't spherical, so its energy depends on its direction in the gradient of the electric field at its site. That gradient is a traceless tensor, zero at a cubic site, and comes mostly from the atom's own p and d electrons close to the nucleus. It is therefore a sensitive mark of how a site is bonded. Its principal values are ordered so that |Vxx| ≤ |Vyy| ≤ |Vzz|, and it is described by Vzz and the asymmetry η = |Vxx − Vyy|/|Vzz|. The sign of Vzz means little where η is near 1.

VASP finds the tensor from the all-electron density that the PAW method rebuilds inside each atom. The structures are held as they were relaxed in r²SCAN+rVV10, and the dispersion term, which hardly touches the density, is left out here. Each run is made in r²SCAN+U and again in LAK, a meta-GGA of another design, and the difference is the error bar. Each functional has its own zero of total energy, so the two energies can't be compared. The bar shows how far a value hangs on the functional, and leaves out the error of the structure, vibrations and spin–orbit coupling. Like atoms' values are averaged. A gradient under 0.005×10²¹ V/m² is within the numerical noise, and gets no η or coupling.

The coupling C_Q = eQVzz/h sets the levels of H = h C_Q [3Iz² − I(I + 1) + η(Ix² − Iy²)]/(4I(2I − 1)), whose transitions in no magnetic field are the lines of quadrupole resonance. Nuclear constants, which are inputs: ¹⁷O, spin 5/2, Q = -25.6 mb; ⁵¹V, spin 7/2, Q = -52 mb; ⁹³Nb, spin 9/2, Q = -320 mb; ¹¹⁹Sn's excited level, Q = -132 mb, Eγ = 23.87 keV.

In a magnet, the spin density at and around a nucleus gives it a field. The contact part has a share from the valence electrons and one from the core, which their exchange polarises. VASP estimates the core's share afterwards, and in PBE whatever the valence's functional. The field at an ion with a large moment also hangs strongly on how exchange is treated, so it is far less sure than the change between two meta-GGAs says. The core here is only what the PAW file freezes, so a semicore s shell that the file treats as valence counts in the valence share. The two shares have opposite signs at an ion with a large moment. The dipolar part, from the spin density round the nucleus, is a traceless tensor, of which the principal value of largest size is given. The orbital part is left out.

Polymorph S2389 has the space group P1 and 60 atoms in its cell.

Spins in S2389 are parallel (ferromagnetic), as relaxed, which need not be the lowest order; in V3O7 are parallel (ferromagnetic), as relaxed, which need not be the lowest order. U − J is 2.6 eV on V (set by HSE06's moment), in r²SCAN and LAK alike. The orbitals' filling isn't controlled, so a shell that can be filled in several ways need not be in the lowest, or in the same one in every run.

For reference, V3O7, Nb2O5 and SnO2 are relaxed in the same way and put through the same calculation. They made up the lowest mixture of competing phases at 0 K in the learned potential of the structure search. DFT may favour another mixture, so a sample that split could hold other phases, with other spectra.

### Nb2V6SnO21, polymorph S2389

Within 0.02 Å its space group is P1, and its cell of 60 atoms has these vectors in Å, which fix x, y and z: a₁ = (9.3539, 0.0061, -0.0024); a₂ = (3.5617, 8.9786, 0.0104); a₃ = (4.0121, -1.0025, 9.6551). Each atom's number in VASP's tables for this cell (a supercell has its own), its site and its fractional coordinates are:

```
  1 O1    0.49686 0.87471 0.14266
  2 O2    0.00472 0.95537 0.20136
  3 O3    0.50379 0.46109 0.18904
  4 O4    0.00178 0.37670 0.12942
  5 O5    0.19961 0.11931 0.22160
  6 O6    0.69222 0.59934 0.99307
  7 O7    0.80574 0.21585 0.10283
  8 O8    0.30978 0.74110 0.34530
  9 O9    0.34855 0.70690 0.06488
 10 O10   0.86444 0.89955 0.03487
 11 O11   0.64787 0.62880 0.26990
 12 O12   0.15117 0.42951 0.29512
 13 O13   0.49888 0.83302 0.83046
 14 O14   0.00612 0.99025 0.49807
 15 O15   0.50922 0.20580 0.47383
 16 O16   0.00659 0.29545 0.54585
 17 O17   0.50839 0.79446 0.52361
 18 O18   0.00151 0.70910 0.45889
 19 O19   0.21230 0.45122 0.54170
 20 O20   0.70317 0.91943 0.32040
 21 O21   0.79732 0.54386 0.45692
 22 O22   0.31373 0.07597 0.66380
 23 O23   0.36136 0.03762 0.39559
 24 O24   0.84321 0.24122 0.36328
 25 O25   0.65564 0.96451 0.60288
 26 O26   0.13777 0.76207 0.63245
 27 O27   0.50340 0.16606 0.16289
 28 O28   0.99016 0.35062 0.83723
 29 O29   0.48765 0.54438 0.81136
 30 O30   0.99531 0.63439 0.87021
 31 O31   0.49830 0.12550 0.86040
 32 O32   0.99184 0.03692 0.79202
 33 O33   0.19828 0.78776 0.86762
 34 O34   0.68005 0.25959 0.66625
 35 O35   0.79318 0.88592 0.80304
 36 O36   0.30022 0.41491 0.01067
 37 O37   0.34782 0.36835 0.73386
 38 O38   0.85265 0.58210 0.70299
 39 O39   0.63874 0.30151 0.93364
 40 O40   0.15532 0.09135 0.96649
 41 O41   0.49944 0.50388 0.50663
 42 O42   0.00439 0.66507 0.16406
 43 V1    0.38960 0.05030 0.22814
 44 V2    0.88251 0.54407 0.85164
 45 V3    0.61435 0.28463 0.09818
 46 V4    0.11603 0.79814 0.48448
 47 V5    0.39180 0.38243 0.56492
 48 V6    0.89620 0.85870 0.17841
 49 V7    0.61355 0.61851 0.43910
 50 V8    0.48880 0.33618 0.83807
 51 V9    0.99744 0.83509 0.83306
 52 V10   0.38186 0.71753 0.88768
 53 V11   0.61133 0.95305 0.78181
 54 V12   0.11625 0.46935 0.14781
 55 Nb1   0.49172 0.66767 0.16409
 56 Nb2   0.52044 0.99922 0.49696
 57 Nb3   0.10908 0.14048 0.81263
 58 Nb4   0.88079 0.19818 0.52243
 59 Sn1   0.00075 0.16690 0.16517
 60 Sn2   0.00396 0.50149 0.49996
```

| Site | Atoms in the cell | Neighbours (within 1.2 times either atom's nearest, as they are or scaled by covalent radii, with no atom but hydrogen between; a cation among anions lists only those) |
| --- | --- | --- |
| O1 | 1 | 1 V at 1.70 Å; 1 Nb at 2.02 Å |
| O2 | 1 | 1 V at 1.69 Å; 1 Sn at 2.05 Å |
| O3 | 1 | 1 V at 1.73 Å; 1 Nb at 1.97 Å |
| O4 | 1 | 1 V at 1.69 Å; 1 Sn at 2.04 Å |
| O5 | 1 | 1 V at 1.68 Å; 1 Sn at 2.05 Å |
| O6 | 1 | 1 V at 1.74 Å; 1 Nb at 1.95 Å |
| O7 | 1 | 1 V at 1.68 Å; 1 Sn at 2.05 Å |
| O8 | 1 | 1 V at 1.75 Å; 1 Nb at 1.95 Å |
| O9 | 1 | 1 V at 1.77 Å; 1 Nb at 1.92 Å |
| O10 | 1 | 2 V at 1.65–2.00 Å |
| O11 | 1 | 1 V at 1.69 Å; 1 Nb at 2.07 Å |
| O12 | 1 | 1 V at 1.70 Å; 1 Sn at 2.05 Å |
| O13 | 1 | 2 V at 1.77 Å |
| O14 | 1 | 1 V at 1.74 Å; 1 Nb at 1.89 Å |
| O15 | 1 | 1 V at 1.74 Å; 1 Nb at 1.97 Å |
| O16 | 1 | 1 Nb at 1.84 Å; 1 Sn at 2.02 Å |
| O17 | 1 | 1 V at 1.70 Å; 1 Nb at 2.02 Å |
| O18 | 1 | 1 V at 1.70 Å; 1 Sn at 2.02 Å |
| O19 | 1 | 1 V at 1.67 Å; 1 Sn at 2.04 Å |
| O20 | 1 | 1 V at 1.76 Å; 1 Nb at 1.93 Å |
| O21 | 1 | 1 V at 1.68 Å; 1 Sn at 2.04 Å |
| O22 | 1 | 2 Nb at 1.85–1.96 Å |
| O23 | 1 | 1 V at 1.68 Å; 1 Nb at 2.06 Å |
| O24 | 1 | 1 Nb at 1.83 Å; 1 Sn at 2.01 Å |
| O25 | 1 | 1 V at 1.77 Å; 1 Nb at 1.92 Å |
| O26 | 1 | 1 V at 1.65 Å; 1 V at 2.01 Å |
| O27 | 1 | 2 V at 1.76 Å |
| O28 | 1 | 1 V at 1.75 Å; 1 Nb at 1.90 Å |
| O29 | 1 | 1 V at 1.65 Å; 1 V at 2.01 Å |
| O30 | 1 | 2 V at 1.66–1.96 Å |
| O31 | 1 | 2 V at 1.66–2.01 Å |
| O32 | 1 | 1 Nb at 1.81 Å; 1 V at 1.96 Å |
| O33 | 1 | 2 V at 1.69–1.93 Å |
| O34 | 1 | 1 Nb at 1.81 Å; 1 V at 1.92 Å |
| O35 | 1 | 2 V at 1.68–1.93 Å |
| O36 | 1 | 2 V at 1.68–1.92 Å |
| O37 | 1 | 2 V at 1.67–1.95 Å |
| O38 | 1 | 1 V at 1.69 Å; 1 Sn at 2.05 Å |
| O39 | 1 | 2 V at 1.66–1.94 Å |
| O40 | 1 | 1 Nb at 1.82 Å; 1 Sn at 2.01 Å |
| O41 | 1 | 2 V at 1.76 Å |
| O42 | 1 | 2 V at 1.75–1.77 Å |
| V1 | 1 | 4 O at 1.68–1.76 Å |
| V2 | 1 | 4 O at 1.66–1.75 Å |
| V3 | 1 | 4 O at 1.66–1.76 Å |
| V4 | 1 | 4 O at 1.65–1.75 Å |
| V5 | 1 | 4 O at 1.67–1.76 Å |
| V6 | 1 | 4 O at 1.65–1.76 Å |
| V7 | 1 | 4 O at 1.68–1.76 Å |
| V8 | 1 | 6 O at 1.92–2.01 Å |
| V9 | 1 | 6 O at 1.93–2.01 Å |
| V10 | 1 | 4 O at 1.65–1.77 Å |
| V11 | 1 | 4 O at 1.66–1.77 Å |
| V12 | 1 | 4 O at 1.68–1.77 Å |
| Nb1 | 1 | 6 O at 1.92–2.07 Å |
| Nb2 | 1 | 6 O at 1.92–2.06 Å |
| Nb3 | 1 | 4 O at 1.81–1.90 Å |
| Nb4 | 1 | 4 O at 1.81–1.89 Å |
| Sn1 | 1 | 6 O at 2.01–2.05 Å |
| Sn2 | 1 | 6 O at 2.02–2.05 Å |

The main run is in r²SCAN+U, on a 3×3×3 mesh of k-points. Its settings, its last cycles and its gradients are:

```
ENCUT = 600
LASPH = True
EDIFF = 1.2e-05
ISMEAR = 0
SIGMA = 0.03
ISPIN = 2
LDAU = True
LDAUL = -1 2 -1 -1
LDAUU = 0.0 2.6 0.0 0.0
METAGGA = R2SCAN
LEFG = True
LHYPERFINE = True
NGYROMAG = 1 1 1 1

       N       E                     dE             d eps       ncg     rms          rms(c)
DAV:  54    -0.726122874583E+03   -0.35038E-04   -0.13488E-04 15270   0.455E-02    0.476E-02
DAV:  55    -0.726122938010E+03   -0.63426E-04   -0.32007E-04 19890   0.507E-02    0.440E-02
DAV:  56    -0.726122944920E+03   -0.69104E-05   -0.59181E-05 17580   0.311E-02
   1 F= -.72612294E+03 E0= -.72612294E+03  d E =-.420602E-17  mag=     4.0000

Electric field gradients (V/A^2)
---------------------------------------------------------------------
 ion       V_xx      V_yy      V_zz      V_xy      V_xz      V_yz
---------------------------------------------------------------------
   1     -17.678    23.133    -5.455     3.178    -8.264    13.354
   2       1.432    39.211   -40.643    27.596     3.890     0.795
   3     -13.203    18.843    -5.641     5.840    -9.039    18.556
   4       7.886    39.209   -47.096    28.002     3.232   -10.993
   5      50.284   -20.380   -29.904   -24.917    14.475   -10.607
   6      -6.844    -8.704    15.548    -6.549   -24.405     1.729
   7      48.727   -17.853   -30.874   -23.571    19.463    -9.486
   8      -4.609    -5.951    10.560    -3.086   -28.280     3.129
   9      -3.978   -16.869    20.848     4.130    16.013    -7.053
  10      -3.336   -15.461    18.797    -7.601     8.711     0.848
  11      -3.500   -12.703    16.203     2.908    20.776    -9.116
  12     -32.260   -27.048    59.309    -5.608     5.332    11.108
  13      15.477    -4.149   -11.328    41.453     2.336   -13.379
  14     -16.958    38.846   -21.887   -11.160    -6.622     6.499
  15     -12.842    19.855    -7.013     4.260    -8.725    18.338
  16      -8.673    45.770   -37.098    23.601     2.774   -22.551
  17     -15.530    23.167    -7.637     4.358    -8.212    14.297
  18       2.796    40.178   -42.974    27.598     5.293    -4.830
  19      51.100   -14.570   -36.530   -24.303    18.083    -9.435
  20      -3.557    -4.924     8.480    -5.061   -27.637     3.024
  21      52.513   -17.223   -35.290   -23.616    14.851   -13.236
  22      -5.634    -5.426    11.060    -8.574   -18.968     3.299
  23      -4.931   -11.266    16.196     3.408    21.847    -9.099
  24     -30.395   -27.227    57.622    -3.305    -7.129    17.561
  25      -5.218   -16.885    22.103     5.717    12.464    -7.609
  26      -5.736   -14.127    19.863    -4.575     8.114     1.904
  27      11.284     2.693   -13.977    31.182   -19.876   -11.257
  28     -26.251    41.515   -15.264    -5.358    -5.604     5.528
  29     -23.652    23.574     0.079     1.659    -7.383     3.057
  30      13.496     7.370   -20.867    11.670     4.956     4.887
  31     -24.761    24.113     0.647    -1.354    -7.742     3.120
  32       1.200    14.886   -16.085     6.689     4.316    -4.767
  33      18.639   -12.087    -6.551   -19.338    -5.738   -15.488
  34      -1.205    -9.585    10.789    -8.619   -15.591     4.022
  35      19.023   -14.220    -4.802   -19.699    -6.890   -14.666
  36      -5.444    -7.011    12.456    -6.323   -23.996     0.016
  37      -8.414    -7.660    16.074     3.900    17.241    -8.697
  38     -23.541   -31.694    55.235   -15.984     4.017    14.744
  39      -6.028    -7.481    13.508     2.390    19.511    -7.661
  40     -25.457   -29.855    55.312   -10.087    -4.342    18.432
  41       9.162     4.536   -13.698    32.805   -20.493   -11.313
  42     -22.524    45.289   -22.766    -9.178    -6.935     4.836
  43     -10.380     1.150     9.231     1.011   -10.438    -5.113
  44      -3.258    18.238   -14.980   -25.715    -3.792   -10.580
  45      -5.325     4.111     1.214     0.506   -16.452    -0.311
  46       4.706    20.758   -25.465   -10.981   -10.001    -6.884
  47       8.230     1.419    -9.649     1.624   -15.296     2.296
  48      10.784     2.642   -13.426   -14.431   -17.095    -5.450
  49       2.829    -1.456    -1.373     3.180   -16.999    -1.052
  50      41.269   -59.029    17.761   -12.397    10.857    17.201
  51      28.581    36.990   -65.571    -4.840    11.763    12.202
  52     -16.582   -20.906    37.488    10.788   -13.720   -17.096
  53     -18.948   -20.188    39.136    12.181    -6.835   -21.448
  54       4.208    14.932   -19.140   -17.195     8.498    -9.141
  55      23.486    14.767   -38.253     6.980    11.878   -10.228
  56      18.642    21.533   -40.175    13.157    12.974   -28.399
  57       1.880    -9.687     7.807   -22.272    -2.517   -41.925
  58      -0.907    14.570   -13.663    -7.194    13.364   -42.567
  59      47.945     6.483   -54.428   -19.172    14.314   -15.276
  60      31.771   -34.051     2.281   -29.959     5.024    13.942
```

For an error bar it is repeated in LAK+U, on a 3×3×3 mesh of k-points. Its settings, its last cycles and its gradients are:

```
ENCUT = 600
LASPH = True
EDIFF = 1.2e-05
ISMEAR = 0
SIGMA = 0.03
ISPIN = 2
LDAU = True
LDAUL = -1 2 -1 -1
LDAUU = 0.0 2.6 0.0 0.0
METAGGA = LAK
LEFG = True
LHYPERFINE = True
NGYROMAG = 1 1 1 1

       N       E                     dE             d eps       ncg     rms          rms(c)
DAV:  39    -0.254210433453E+03   -0.40208E-04   -0.48005E-04 17925   0.623E-02    0.110E-02
DAV:  40    -0.254210464540E+03   -0.31088E-04   -0.32037E-04 20820   0.517E-02    0.966E-03
DAV:  41    -0.254210471391E+03   -0.68504E-05   -0.67686E-05 16500   0.397E-02
   1 F= -.25421047E+03 E0= -.25421047E+03  d E =-.210506E-49  mag=     4.0000

Electric field gradients (V/A^2)
---------------------------------------------------------------------
 ion       V_xx      V_yy      V_zz      V_xy      V_xz      V_yz
---------------------------------------------------------------------
   1     -17.971    23.138    -5.167     2.621    -8.105    13.971
   2       3.907    35.669   -39.576    27.084     4.397     1.401
   3     -13.530    19.240    -5.710     5.606    -8.992    18.258
   4      10.363    35.526   -45.890    27.296     3.779   -10.484
   5      48.551   -19.466   -29.084   -24.407    13.367   -10.201
   6      -7.060    -8.638    15.698    -6.491   -23.766     1.949
   7      47.112   -16.782   -30.330   -22.986    18.230    -9.072
   8      -4.897    -5.703    10.600    -2.891   -27.581     3.397
   9      -3.296   -17.075    20.372     3.461    16.579    -7.244
  10      -2.301   -15.373    17.674    -8.653    11.448    -1.704
  11      -5.405   -13.053    18.458     3.092    20.128    -9.367
  12     -30.193   -26.498    56.691    -5.896     7.201     8.942
  13      14.680    -4.102   -10.578    40.140     2.866   -12.212
  14     -16.190    38.051   -21.862   -10.741    -6.822     6.914
  15     -13.344    20.259    -6.915     4.096    -8.726    18.110
  16      -5.210    41.881   -36.671    23.574     3.418   -21.443
  17     -15.810    23.083    -7.273     3.808    -8.132    14.987
  18       5.128    36.568   -41.696    27.042     5.700    -4.038
  19      49.297   -13.889   -35.408   -23.944    17.525    -9.282
  20      -4.016    -4.756     8.772    -4.964   -27.055     3.394
  21      50.349   -16.458   -33.891   -23.409    14.149   -12.980
  22      -5.874    -5.689    11.563    -8.870   -19.710     3.876
  23      -6.800   -11.716    18.516     3.529    21.343    -9.350
  24     -28.672   -27.038    55.710    -3.985    -4.023    14.642
  25      -4.585   -17.200    21.785     4.992    13.083    -7.784
  26      -4.851   -14.325    19.176    -5.426    10.690    -0.747
  27      11.020     2.539   -13.559    30.052   -18.855   -10.134
  28     -25.259    40.463   -15.203    -5.044    -5.759     5.964
  29     -24.177    22.812     1.365    -0.094    -8.146     5.748
  30      16.229     4.832   -21.060    12.539     5.677     5.116
  31     -25.301    23.181     2.121    -3.268    -8.609     5.686
  32       4.985    12.043   -17.028     8.496     5.564    -4.083
  33      18.336   -12.044    -6.292   -18.997    -6.004   -16.249
  34      -1.341    -9.317    10.658    -9.402   -16.707     3.838
  35      18.897   -14.118    -4.779   -19.576    -7.076   -15.434
  36      -5.478    -6.866    12.344    -6.534   -23.802    -0.460
  37     -11.237    -8.137    19.374     4.301    15.843    -9.086
  38     -22.005   -31.050    53.055   -16.111     5.923    12.215
  39      -8.820    -8.114    16.934     2.699    18.682    -8.213
  40     -23.984   -29.352    53.336   -10.941    -1.153    15.282
  41       8.646     4.381   -13.027    31.889   -19.609   -10.314
  42     -21.186    43.350   -22.164    -8.362    -6.974     5.084
  43     -10.051     0.806     9.245     0.714    -9.627    -5.267
  44      -3.065    17.442   -14.377   -24.156    -3.837   -10.562
  45      -5.573     3.846     1.727     0.172   -15.032    -0.702
  46       3.998    20.011   -24.009   -10.296    -9.463    -7.340
  47       7.877     1.271    -9.148     1.168   -14.166     1.872
  48      10.040     2.059   -12.100   -13.628   -16.246    -5.962
  49       2.882    -1.719    -1.163     2.891   -16.170    -1.108
  50      39.270   -59.562    20.292   -19.889    11.124    13.862
  51      30.850    40.124   -70.973     0.577    14.064    -0.052
  52     -16.120   -19.396    35.516    10.016   -13.585   -16.774
  53     -18.164   -19.014    37.178    11.371    -6.812   -21.250
  54       3.560    14.480   -18.040   -16.678     7.414    -9.486
  55      23.147    14.317   -37.464     6.537    12.635   -10.219
  56      17.926    20.504   -38.430    12.512    13.393   -27.879
  57       3.374   -13.951    10.577   -18.340    -1.379   -41.916
  58      -0.988     9.890    -8.902    -6.088    11.251   -41.645
  59      47.424     6.271   -53.695   -18.981    14.576   -15.233
  60      31.888   -34.033     2.145   -29.630     5.123    13.448
```

In r²SCAN, every nucleus was given a gyromagnetic ratio of 1 MHz/T, so a coupling in MHz, times half of the cell's moment of 4.000 μB, is a field in tesla.

```
Fermi contact (isotropic) hyperfine coupling parameter (MHz)
 -------------------------------------------------------------
  ion      A_pw      A_1PS     A_1AE     A_1c      A_tot
 -------------------------------------------------------------
   1      -0.004    -0.004     0.002     0.005     0.002
   2      -0.013    -0.013     0.003     0.015     0.003
   3      -0.008    -0.008    -0.002     0.009    -0.002
   4      -0.020    -0.020    -0.037     0.020    -0.037
   5      -0.001    -0.001     0.012     0.002     0.012
   6      -0.001    -0.001     0.024     0.003     0.024
   7      -0.036    -0.036    -0.076     0.036    -0.076
   8      -0.005    -0.005    -0.019     0.005    -0.019
   9      -0.020    -0.020    -0.057     0.019    -0.057
  10      -0.153    -0.152    -0.350     0.149    -0.350
  11      -0.002    -0.002    -0.003     0.002    -0.003
  12      -0.026    -0.026    -0.054     0.026    -0.054
  13      -0.030    -0.030    -0.081     0.029    -0.081
  14      -0.009    -0.009    -0.009     0.010    -0.009
  15      -0.008    -0.008     0.003     0.009     0.003
  16       0.003     0.003     0.014    -0.003     0.014
  17      -0.003    -0.003     0.002     0.004     0.002
  18      -0.012    -0.012     0.022     0.014     0.022
  19      -0.036    -0.036    -0.079     0.035    -0.079
  20      -0.005    -0.005    -0.019     0.005    -0.019
  21      -0.001    -0.001     0.021     0.002     0.021
  22       0.008     0.008     0.049    -0.006     0.049
  23      -0.001    -0.001    -0.002     0.001    -0.002
  24       0.001     0.001     0.001    -0.001     0.001
  25      -0.019    -0.019    -0.057     0.018    -0.057
  26      -0.131    -0.131    -0.231     0.132    -0.231
  27      -0.017    -0.017    -0.030     0.018    -0.030
  28      -0.019    -0.019    -0.045     0.018    -0.045
  29      -0.192    -0.192    -0.443     0.187    -0.444
  30      -0.168    -0.168    -0.460     0.160    -0.460
  31      -0.196    -0.196    -0.464     0.191    -0.465
  32      -0.068    -0.068    -0.257     0.061    -0.258
  33      -0.261    -0.261    -0.741     0.246    -0.741
  34      -0.111    -0.111    -0.443     0.097    -0.443
  35      -0.267    -0.267    -0.763     0.252    -0.763
  36      -0.241    -0.241    -0.711     0.225    -0.712
  37      -0.225    -0.224    -0.564     0.216    -0.565
  38      -0.016    -0.016    -0.005     0.018    -0.006
  39      -0.234    -0.234    -0.589     0.224    -0.589
  40      -0.003    -0.003     0.011     0.004     0.011
  41      -0.017    -0.017    -0.026     0.017    -0.026
  42      -0.021    -0.021    -0.042     0.021    -0.042
  43       0.030     0.030     0.039    -0.046     0.039
  44       0.235     0.235     0.191    -0.364     0.191
  45       0.323     0.323     0.214    -0.500     0.214
  46       0.322     0.322     0.404    -0.495     0.404
  47       0.307     0.307     0.220    -0.475     0.220
  48       0.370     0.370     0.432    -0.569     0.432
  49       0.031     0.031     0.038    -0.047     0.038
  50       9.726     9.718     9.028   -14.905     9.035
  51       9.817     9.808     9.183   -15.045     9.192
  52       0.671     0.671     0.438    -1.039     0.438
  53       0.694     0.694     0.488    -1.074     0.488
  54       0.310     0.310     0.187    -0.482     0.187
  55       0.014     0.013    -0.001    -0.020    -0.000
  56       0.014     0.013    -0.008    -0.019    -0.007
  57       0.015     0.014    -0.129    -0.022    -0.128
  58       0.014     0.013    -0.342    -0.025    -0.341
  59      -0.001    -0.001     0.669     0.003     0.669
  60      -0.001    -0.001     1.000     0.005     1.000

Dipolar hyperfine coupling parameters (MHz)
 ---------------------------------------------------------------------
  ion      A_xx      A_yy      A_zz      A_xy      A_xz      A_yz
 ---------------------------------------------------------------------
   1      -0.003    -0.003     0.006     0.003    -0.006    -0.007
   2      -0.027    -0.011     0.038     0.017     0.014    -0.027
   3      -0.036     0.016     0.020     0.010     0.007    -0.014
   4      -0.014    -0.007     0.021     0.022     0.004     0.002
   5      -0.006    -0.005     0.011     0.005    -0.006    -0.008
   6       0.016    -0.010    -0.006     0.028     0.007     0.015
   7       0.012    -0.010    -0.002    -0.007     0.016     0.009
   8      -0.002    -0.024     0.026    -0.016     0.015    -0.004
   9       0.005    -0.024     0.019    -0.033    -0.009     0.015
  10      -0.135    -0.068     0.203    -0.049    -0.022     0.058
  11      -0.002    -0.008     0.010     0.004    -0.005    -0.005
  12      -0.003    -0.027     0.030    -0.008     0.003    -0.001
  13       0.013     0.030    -0.043    -0.002    -0.058     0.028
  14      -0.036     0.007     0.030    -0.002     0.003    -0.010
  15      -0.033     0.016     0.018     0.011     0.004    -0.008
  16      -0.002    -0.014     0.016     0.008     0.011    -0.006
  17      -0.003    -0.004     0.007     0.004    -0.006    -0.007
  18      -0.020    -0.015     0.036     0.015     0.013    -0.015
  19       0.011    -0.012     0.001    -0.009     0.016     0.008
  20      -0.004    -0.023     0.027    -0.016     0.015    -0.005
  21      -0.004    -0.007     0.011     0.005    -0.007    -0.006
  22       0.012     0.002    -0.013     0.028     0.007     0.010
  23      -0.003    -0.008     0.011     0.005    -0.005    -0.004
  24       0.005    -0.018     0.014     0.009     0.002     0.000
  25       0.009    -0.024     0.015    -0.035    -0.014     0.012
  26      -0.107    -0.056     0.163    -0.078    -0.031     0.072
  27      -0.016    -0.004     0.020     0.002     0.004    -0.014
  28       0.014     0.017    -0.030     0.011    -0.001     0.003
  29      -0.018     0.194    -0.176     0.125    -0.032     0.007
  30      -0.000     0.098    -0.098     0.071    -0.021    -0.051
  31      -0.018     0.213    -0.195     0.115    -0.002     0.023
  32      -0.086    -0.001     0.086     0.026    -0.015     0.004
  33       0.225    -0.006    -0.219    -0.088     0.130     0.044
  34      -0.098     0.080     0.019    -0.007    -0.099     0.002
  35       0.238     0.009    -0.246    -0.087     0.130     0.063
  36      -0.010    -0.129     0.139    -0.067    -0.118     0.124
  37       0.095    -0.179     0.084    -0.060     0.090    -0.012
  38       0.009     0.012    -0.021     0.024     0.010     0.008
  39       0.120    -0.202     0.083    -0.081     0.092    -0.011
  40       0.009     0.016    -0.024     0.010     0.010     0.011
  41      -0.017    -0.003     0.020     0.002     0.000    -0.014
  42      -0.036     0.008     0.028    -0.008    -0.004    -0.010
  43      -0.013    -0.006     0.020     0.005    -0.006    -0.011
  44       0.002    -0.081     0.079     0.139    -0.062     0.041
  45      -0.190     0.126     0.064     0.083     0.162     0.011
  46      -0.032    -0.065     0.097     0.059     0.035    -0.068
  47      -0.213     0.131     0.082     0.079     0.133     0.019
  48      -0.053    -0.059     0.111     0.039     0.030    -0.059
  49      -0.012    -0.008     0.019     0.005    -0.007    -0.010
  50      -1.929     3.909    -1.980     1.296    -0.336    -1.349
  51      -2.116    -1.961     4.077     0.300    -0.572    -0.089
  52      -0.043    -0.054     0.097    -0.088    -0.031    -0.045
  53      -0.023    -0.073     0.096    -0.088    -0.056    -0.033
  54      -0.167     0.183    -0.016     0.014    -0.184    -0.073
  55       0.010    -0.014     0.004     0.023     0.011     0.007
  56       0.001    -0.012     0.010     0.020     0.013     0.007
  57      -0.035    -0.044     0.078     0.067    -0.062     0.039
  58      -0.116     0.152    -0.036     0.040    -0.074    -0.073
  59      -0.014     0.019    -0.005     0.013     0.001     0.004
  60      -0.017     0.023    -0.005     0.012     0.005     0.010
```

In LAK, every nucleus was given a gyromagnetic ratio of 1 MHz/T, so a coupling in MHz, times half of the cell's moment of 4.000 μB, is a field in tesla.

```
Fermi contact (isotropic) hyperfine coupling parameter (MHz)
 -------------------------------------------------------------
  ion      A_pw      A_1PS     A_1AE     A_1c      A_tot
 -------------------------------------------------------------
   1      -0.003    -0.003     0.006     0.003     0.006
   2      -0.012    -0.011    -0.004     0.013    -0.004
   3      -0.005    -0.005     0.005     0.006     0.005
   4      -0.015    -0.014    -0.029     0.015    -0.029
   5      -0.001    -0.001     0.010     0.001     0.010
   6       0.002     0.002     0.035    -0.000     0.035
   7      -0.032    -0.032    -0.071     0.031    -0.071
   8      -0.002    -0.002    -0.006     0.001    -0.006
   9      -0.013    -0.013    -0.034     0.013    -0.034
  10      -0.130    -0.128    -0.196     0.132    -0.197
  11      -0.001    -0.001     0.000     0.001     0.000
  12      -0.026    -0.026    -0.061     0.025    -0.061
  13      -0.023    -0.023    -0.062     0.023    -0.062
  14      -0.005    -0.005    -0.002     0.006    -0.002
  15      -0.006    -0.006     0.007     0.007     0.007
  16       0.006     0.006     0.021    -0.005     0.021
  17      -0.002    -0.002     0.006     0.003     0.006
  18      -0.010    -0.010     0.012     0.012     0.012
  19      -0.032    -0.032    -0.077     0.031    -0.077
  20      -0.001    -0.001    -0.004     0.001    -0.004
  21       0.000     0.000     0.017     0.001     0.017
  22       0.009     0.009     0.057    -0.006     0.057
  23      -0.001    -0.001     0.000     0.001     0.000
  24      -0.001    -0.001    -0.001     0.001    -0.001
  25      -0.012    -0.012    -0.032     0.012    -0.032
  26      -0.108    -0.106    -0.075     0.114    -0.076
  27      -0.015    -0.015    -0.031     0.015    -0.031
  28      -0.017    -0.017    -0.041     0.016    -0.041
  29      -0.161    -0.159    -0.272     0.162    -0.273
  30      -0.157    -0.155    -0.403     0.149    -0.404
  31      -0.163    -0.161    -0.282     0.164    -0.284
  32      -0.067    -0.066    -0.197     0.062    -0.199
  33      -0.240    -0.239    -0.691     0.225    -0.693
  34      -0.105    -0.103    -0.383     0.093    -0.384
  35      -0.244    -0.243    -0.711     0.228    -0.712
  36      -0.220    -0.219    -0.650     0.205    -0.652
  37      -0.207    -0.205    -0.509     0.199    -0.511
  38      -0.016    -0.016    -0.014     0.017    -0.014
  39      -0.216    -0.215    -0.543     0.207    -0.544
  40      -0.005    -0.005     0.007     0.006     0.007
  41      -0.014    -0.014    -0.027     0.014    -0.027
  42      -0.014    -0.014    -0.030     0.014    -0.030
  43       0.024     0.024     0.031    -0.037     0.031
  44       0.204     0.204     0.155    -0.315     0.155
  45       0.282     0.282     0.188    -0.435     0.188
  46       0.302     0.301     0.419    -0.460     0.419
  47       0.269     0.269     0.196    -0.415     0.196
  48       0.343     0.343     0.438    -0.523     0.438
  49       0.025     0.025     0.030    -0.038     0.030
  50       9.937     9.930    11.638   -15.136    11.645
  51      10.002     9.996    11.717   -15.242    11.724
  52       0.593     0.593     0.433    -0.914     0.433
  53       0.615     0.615     0.480    -0.948     0.481
  54       0.275     0.275     0.171    -0.426     0.171
  55       0.006     0.007    -0.466    -0.017    -0.468
  56       0.006     0.007    -0.464    -0.017    -0.466
  57       0.007     0.008    -0.609    -0.020    -0.611
  58       0.007     0.008    -0.780    -0.023    -0.781
  59      -0.001    -0.001     0.576     0.003     0.576
  60      -0.001    -0.001     0.849     0.004     0.849

Dipolar hyperfine coupling parameters (MHz)
 ---------------------------------------------------------------------
  ion      A_xx      A_yy      A_zz      A_xy      A_xz      A_yz
 ---------------------------------------------------------------------
   1      -0.002    -0.004     0.006     0.003    -0.007    -0.007
   2      -0.024    -0.010     0.034     0.015     0.014    -0.025
   3      -0.032     0.011     0.021     0.007     0.009    -0.012
   4      -0.013    -0.007     0.020     0.019     0.002     0.005
   5      -0.006    -0.005     0.011     0.005    -0.006    -0.008
   6       0.019    -0.010    -0.009     0.029     0.008     0.013
   7       0.008    -0.008    -0.000    -0.006     0.015     0.010
   8      -0.002    -0.024     0.025    -0.015     0.016    -0.005
   9       0.005    -0.020     0.015    -0.029    -0.008     0.015
  10      -0.137    -0.073     0.210    -0.030    -0.035     0.065
  11      -0.002    -0.008     0.010     0.004    -0.006    -0.005
  12      -0.010    -0.021     0.031    -0.007     0.000     0.000
  13       0.014     0.022    -0.037    -0.000    -0.052     0.029
  14      -0.034     0.003     0.031    -0.002     0.003    -0.011
  15      -0.030     0.011     0.019     0.009     0.006    -0.007
  16      -0.003    -0.014     0.016     0.008     0.010    -0.002
  17      -0.002    -0.005     0.007     0.004    -0.007    -0.007
  18      -0.019    -0.014     0.033     0.013     0.013    -0.014
  19       0.007    -0.009     0.002    -0.008     0.015     0.008
  20      -0.004    -0.022     0.026    -0.015     0.016    -0.006
  21      -0.004    -0.007     0.011     0.005    -0.007    -0.006
  22       0.014     0.001    -0.014     0.029     0.008     0.011
  23      -0.002    -0.008     0.010     0.004    -0.005    -0.004
  24      -0.001    -0.015     0.016     0.007     0.001     0.001
  25       0.007    -0.019     0.012    -0.030    -0.013     0.012
  26      -0.107    -0.063     0.170    -0.059    -0.045     0.078
  27      -0.017    -0.004     0.021     0.000     0.004    -0.012
  28       0.015     0.015    -0.030     0.011    -0.001     0.002
  29      -0.012     0.190    -0.178     0.125    -0.013    -0.014
  30      -0.015     0.094    -0.078     0.073    -0.022    -0.048
  31      -0.013     0.207    -0.195     0.115     0.017     0.002
  32      -0.098     0.018     0.080     0.030    -0.033     0.010
  33       0.201    -0.019    -0.182    -0.083     0.122     0.037
  34      -0.093     0.070     0.023     0.005    -0.102     0.017
  35       0.212    -0.006    -0.206    -0.082     0.121     0.055
  36      -0.027    -0.099     0.127    -0.060    -0.112     0.117
  37       0.088    -0.145     0.057    -0.048     0.101    -0.009
  38       0.012     0.007    -0.019     0.023     0.008     0.007
  39       0.114    -0.166     0.052    -0.067     0.101    -0.008
  40       0.011     0.012    -0.023     0.010     0.009     0.009
  41      -0.017    -0.003     0.021     0.000     0.001    -0.012
  42      -0.033     0.003     0.030    -0.008    -0.005    -0.010
  43      -0.011    -0.007     0.018     0.003    -0.007    -0.010
  44       0.004    -0.073     0.069     0.114    -0.055     0.051
  45      -0.157     0.103     0.053     0.076     0.133     0.012
  46      -0.030    -0.059     0.089     0.043     0.029    -0.048
  47      -0.176     0.108     0.068     0.074     0.110     0.018
  48      -0.047    -0.054     0.100     0.026     0.027    -0.041
  49      -0.010    -0.008     0.018     0.004    -0.008    -0.009
  50      -1.834     3.900    -2.066     1.635    -0.369    -1.240
  51      -2.259    -2.017     4.276     0.045    -0.802     0.487
  52      -0.033    -0.064     0.097    -0.074    -0.022    -0.015
  53      -0.019    -0.076     0.095    -0.075    -0.045    -0.005
  54      -0.145     0.164    -0.019     0.026    -0.155    -0.045
  55       0.008    -0.014     0.006     0.019     0.008     0.006
  56       0.002    -0.012     0.010     0.016     0.009     0.006
  57      -0.033    -0.041     0.075     0.053    -0.055     0.047
  58      -0.104     0.147    -0.043     0.051    -0.063    -0.057
  59      -0.012     0.016    -0.004     0.012     0.001     0.003
  60      -0.016     0.019    -0.003     0.012     0.004     0.009
```

At Nb2, atom 56 of the table, the tensor's principal values are 18.64, 36.50 and -55.15 V/Å². As 1 V/Å² is 10²⁰ V/m², Vzz = -5.515×10²¹ V/m², and η = |1.864 − (3.650)|/5.515 = 0.32. Its coupling is C_Q = eQVzz/h = 0.02418 × (-320) × (-5.515) = 42.669 MHz. At Sn1 the Mössbauer line splits by (e|QVzz|/2)√(1 + η²/3) c/Eγ = (132×10⁻³¹ × 5.895×10²¹/2) × 1.152 × c/(23.87×10³) = 0.56 mm/s.

| Site | Atoms | Vzz (10²¹ V/m²) | η |
| --- | --- | --- | --- |
| O1 | 1 | +2.840 ± 0.048 | 0.67 ± 0.03 |
| O2 | 1 | +5.383 ± 0.252 | 0.53 ± 0.04 |
| O3 | 1 | +2.885 ± 0.004 | 0.75 ± 0.01 |
| O4 | 1 | +5.623 ± 0.276 | 0.76 ± 0.05 |
| O5 | 1 | +6.137 ± 0.211 | 0.20 ± <0.01 |
| O6 | 1 | +3.182 ± 0.050 | 0.50 ± 0.01 |
| O7 | 1 | +6.122 ± 0.215 | 0.20 ± 0.01 |
| O8 | 1 | +3.275 ± 0.072 | 0.61 ± <0.01 |
| O9 | 1 | +2.915 ± 0.028 | 0.50 ± 0.03 |
| O10 | 1 | +2.189 ± 0.169 | 0.80 ± 0.10 |
| O11 | 1 | +3.025 ± 0.069 | 0.49 ± 0.01 |
| O12 | 1 | +6.094 ± 0.281 | 0.21 ± 0.02 |
| O13 | 1 | +4.898 ± 0.195 | 0.70 ± 0.01 |
| O14 | 1 | +4.192 ± 0.077 | 0.26 ± 0.02 |
| O15 | 1 | +2.915 ± 0.016 | 0.68 ± 0.01 |
| O16 | 1 | +5.888 ± 0.343 | 0.53 ± 0.07 |
| O17 | 1 | +2.881 ± 0.043 | 0.65 ± 0.03 |
| O18 | 1 | +5.485 ± 0.272 | 0.62 ± 0.03 |
| O19 | 1 | +6.318 ± 0.187 | 0.30 ± <0.01 |
| O20 | 1 | +3.159 ± 0.049 | 0.65 ± <0.01 |
| O21 | 1 | +6.311 ± 0.215 | 0.34 ± <0.01 |
| O22 | 1 | +2.528 ± 0.119 | 0.59 ± 0.02 |
| O23 | 1 | +3.075 ± 0.089 | 0.54 ± 0.02 |
| O24 | 1 | +6.175 ± 0.327 | 0.06 ± 0.05 |
| O25 | 1 | +2.753 ± 0.029 | 0.64 ± 0.03 |
| O26 | 1 | +2.223 ± 0.120 | 0.52 ± 0.05 |
| O27 | 1 | +4.675 ± 0.209 | 0.19 ± 0.02 |
| O28 | 1 | +4.255 ± 0.098 | 0.35 ± 0.01 |
| O29 | 1 | -2.588 ± 0.072 | 0.85 ± 0.02 |
| O30 | 1 | +2.357 ± 0.195 | 0.86 ± 0.11 |
| O31 | 1 | -2.694 ± 0.089 | 0.83 ± 0.02 |
| O32 | 1 | -1.830 ± 0.125 | 0.95 ± 0.14 |
| O33 | 1 | -3.204 ± 0.049 | 0.75 ± 0.06 |
| O34 | 1 | +2.356 ± 0.105 | 0.40 ± 0.04 |
| O35 | 1 | -3.276 ± 0.056 | 0.72 ± 0.04 |
| O36 | 1 | +2.948 ± 0.032 | 0.61 ± 0.03 |
| O37 | 1 | +2.606 ± 0.134 | 0.65 ± 0.03 |
| O38 | 1 | +5.769 ± 0.272 | 0.60 ± 0.04 |
| O39 | 1 | +2.640 ± 0.138 | 0.59 ± 0.03 |
| O40 | 1 | +5.960 ± 0.341 | 0.33 ± 0.07 |
| O41 | 1 | +4.813 ± 0.189 | 0.24 ± 0.02 |
| O42 | 1 | +4.698 ± 0.204 | 0.26 ± 0.01 |
| V1 | 1 | +1.555 ± 0.047 | 0.93 ± 0.05 |
| V2 | 1 | +3.626 ± 0.189 | 0.51 ± 0.02 |
| V3 | 1 | -1.883 ± 0.143 | 0.57 ± <0.01 |
| V4 | 1 | -3.041 ± 0.138 | 0.74 ± <0.01 |
| V5 | 1 | -1.881 ± 0.139 | 0.81 ± 0.02 |
| V6 | 1 | -2.706 ± 0.117 | 0.85 ± 0.05 |
| V7 | 1 | +1.834 ± 0.074 | 0.80 ± 0.04 |
| V8 | 1 | -6.468 ± 0.162 | 0.42 ± 0.03 |
| V9 | 1 | -6.855 ± 0.433 | 0.16 ± 0.05 |
| V10 | 1 | +4.627 ± 0.188 | 0.30 ± 0.03 |
| V11 | 1 | +4.768 ± 0.177 | 0.42 ± 0.02 |
| V12 | 1 | +3.067 ± 0.106 | 0.46 ± 0.03 |
| Nb1 | 1 | -4.271 ± 0.045 | 0.31 ± 0.01 |
| Nb2 | 1 | -5.515 ± 0.152 | 0.32 ± 0.02 |
| Nb3 | 1 | -5.074 ± 0.078 | 0.80 ± 0.01 |
| Nb4 | 1 | +4.907 ± 0.292 | 0.85 ± <0.01 |
| Sn1 | 1 | -5.895 ± 0.064 | 0.99 ± <0.01 |
| Sn2 | 1 | -4.986 ± 0.044 | 0.74 ± 0.01 |

| Site | Nucleus | C_Q (MHz) | Lines with no applied or hyperfine field (MHz) |
| --- | --- | --- | --- |
| O1 | ¹⁷O | -1.76 ± 0.03 | 0.37, 0.49 |
| O2 | ¹⁷O | -3.33 ± 0.16 | 0.63, 0.95 |
| O3 | ¹⁷O | -1.79 ± <0.01 | 0.40, 0.49 |
| O4 | ¹⁷O | -3.48 ± 0.17 | 0.78, 0.96 |
| O5 | ¹⁷O | -3.80 ± 0.13 | 0.59, 1.13 |
| O6 | ¹⁷O | -1.97 ± 0.03 | 0.37, 0.57 |
| O7 | ¹⁷O | -3.79 ± 0.13 | 0.59, 1.13 |
| O8 | ¹⁷O | -2.03 ± 0.04 | 0.41, 0.57 |
| O9 | ¹⁷O | -1.80 ± 0.02 | 0.34, 0.52 |
| O10 | ¹⁷O | -1.36 ± 0.10 | 0.31, 0.37 |
| O11 | ¹⁷O | -1.87 ± 0.04 | 0.35, 0.54 |
| O12 | ¹⁷O | -3.77 ± 0.17 | 0.59, 1.12 |
| O13 | ¹⁷O | -3.03 ± 0.12 | 0.65, 0.84 |
| O14 | ¹⁷O | -2.59 ± 0.05 | 0.42, 0.77 |
| O15 | ¹⁷O | -1.80 ± 0.01 | 0.38, 0.50 |
| O16 | ¹⁷O | -3.64 ± 0.21 | 0.69, 1.04 |
| O17 | ¹⁷O | -1.78 ± 0.03 | 0.37, 0.50 |
| O18 | ¹⁷O | -3.40 ± 0.17 | 0.69, 0.96 |
| O19 | ¹⁷O | -3.91 ± 0.12 | 0.64, 1.15 |
| O20 | ¹⁷O | -1.96 ± 0.03 | 0.40, 0.55 |
| O21 | ¹⁷O | -3.91 ± 0.13 | 0.66, 1.15 |
| O22 | ¹⁷O | -1.57 ± 0.07 | 0.31, 0.44 |
| O23 | ¹⁷O | -1.90 ± 0.05 | 0.36, 0.54 |
| O24 | ¹⁷O | -3.82 ± 0.20 | 0.58, 1.15 |
| O25 | ¹⁷O | -1.70 ± 0.02 | 0.35, 0.48 |
| O26 | ¹⁷O | -1.38 ± 0.07 | 0.26, 0.39 |
| O27 | ¹⁷O | -2.89 ± 0.13 | 0.45, 0.86 |
| O28 | ¹⁷O | -2.63 ± 0.06 | 0.44, 0.77 |
| O29 | ¹⁷O | +1.60 ± 0.04 | 0.38, 0.43 |
| O30 | ¹⁷O | -1.46 ± 0.12 | 0.35, 0.39 |
| O31 | ¹⁷O | +1.67 ± 0.06 | 0.39, 0.45 |
| O32 | ¹⁷O | +1.13 ± 0.08 | 0.29, 0.30 |
| O33 | ¹⁷O | +1.98 ± 0.03 | 0.44, 0.55 |
| O34 | ¹⁷O | -1.46 ± 0.07 | 0.25, 0.43 |
| O35 | ¹⁷O | +2.03 ± 0.03 | 0.44, 0.56 |
| O36 | ¹⁷O | -1.82 ± 0.02 | 0.37, 0.51 |
| O37 | ¹⁷O | -1.61 ± 0.08 | 0.34, 0.45 |
| O38 | ¹⁷O | -3.57 ± 0.17 | 0.71, 1.01 |
| O39 | ¹⁷O | -1.63 ± 0.09 | 0.32, 0.46 |
| O40 | ¹⁷O | -3.69 ± 0.21 | 0.61, 1.08 |
| O41 | ¹⁷O | -2.98 ± 0.12 | 0.47, 0.88 |
| O42 | ¹⁷O | -2.91 ± 0.13 | 0.47, 0.86 |
| V1 | ⁵¹V | -1.96 ± 0.06 | 0.35, 0.26, 0.38 |
| V2 | ⁵¹V | -4.56 ± 0.24 | 0.54, 0.60, 0.95 |
| V3 | ⁵¹V | +2.37 ± 0.18 | 0.30, 0.31, 0.49 |
| V4 | ⁵¹V | +3.82 ± 0.17 | 0.58, 0.50, 0.77 |
| V5 | ⁵¹V | +2.37 ± 0.17 | 0.39, 0.31, 0.47 |
| V6 | ⁵¹V | +3.40 ± 0.15 | 0.58, 0.45, 0.67 |
| V7 | ⁵¹V | -2.31 ± 0.09 | 0.37, 0.30, 0.46 |
| V8 | ⁵¹V | +8.13 ± 0.20 | 0.87, 1.09, 1.71 |
| V9 | ⁵¹V | +8.62 ± 0.54 | 0.67, 1.22, 1.84 |
| V10 | ⁵¹V | -5.82 ± 0.24 | 0.54, 0.80, 1.24 |
| V11 | ⁵¹V | -6.00 ± 0.22 | 0.64, 0.80, 1.26 |
| V12 | ⁵¹V | -3.86 ± 0.13 | 0.43, 0.51, 0.81 |
| Nb1 | ⁹³Nb | +33.0 ± 0.3 | 2.2, 2.6, 4.1, 5.5 |
| Nb2 | ⁹³Nb | +42.7 ± 1.2 | 3.0, 3.3, 5.2, 7.1 |
| Nb3 | ⁹³Nb | +39.3 ± 0.6 | 5.1, 3.5, 4.3, 6.2 |
| Nb4 | ⁹³Nb | -38.0 ± 2.3 | 5.2, 3.5, 4.1, 5.9 |

| Site | Nucleus | Quadrupole splitting (mm/s) |
| --- | --- | --- |
| Sn1 | ¹¹⁹Sn | 0.56 ± 0.01 |
| Sn2 | ¹¹⁹Sn | 0.45 ± <0.01 |

A contact field is the valence coupling A_tot and the core's A_1c together. The table's values are r²SCAN's, but for its last column. At V9 the field is (9.192 + (-15.045)) × 2.000 = -11.71 T. A negative field opposes the cell's net magnetic moment. Moments are those inside a sphere round each atom.

| Site | Moment (μB) | Valence part (T) | Core part (T) | Contact field (T) | Largest dipolar part (T) | Contact field in LAK (T) |
| --- | --- | --- | --- | --- | --- | --- |
| O1 | -0.001 | +0.00 | +0.01 | +0.01 ± <0.01 | +0.03 | +0.02 |
| O2 | -0.002 | +0.01 | +0.03 | +0.04 ± 0.02 | +0.10 | +0.02 |
| O3 | -0.001 | +0.00 | +0.02 | +0.01 ± 0.01 | -0.08 | +0.02 |
| O4 | -0.003 | -0.07 | +0.04 | -0.03 ± 0.01 | -0.07 | -0.03 |
| O5 | +0.000 | +0.02 | +0.00 | +0.03 ± 0.01 | +0.03 | +0.02 |
| O6 | +0.000 | +0.05 | +0.01 | +0.05 ± 0.02 | +0.08 | +0.07 |
| O7 | -0.005 | -0.15 | +0.07 | -0.08 ± <0.01 | -0.05 | -0.08 |
| O8 | -0.001 | -0.04 | +0.01 | -0.03 ± 0.02 | +0.07 | -0.01 |
| O9 | -0.003 | -0.11 | +0.04 | -0.08 ± 0.03 | -0.09 | -0.04 |
| O10 | -0.019 | -0.70 | +0.30 | -0.40 ± 0.27 | +0.44 | -0.13 |
| O11 | +0.000 | -0.01 | +0.00 | +0.00 ± <0.01 | +0.03 | +0.00 |
| O12 | -0.003 | -0.11 | +0.05 | -0.06 ± 0.02 | +0.06 | -0.07 |
| O13 | -0.004 | -0.16 | +0.06 | -0.10 ± 0.03 | -0.17 | -0.08 |
| O14 | -0.001 | -0.02 | +0.02 | +0.00 ± 0.01 | -0.07 | +0.01 |
| O15 | -0.001 | +0.01 | +0.02 | +0.02 ± <0.01 | -0.07 | +0.03 |
| O16 | +0.000 | +0.03 | -0.01 | +0.02 ± 0.01 | +0.04 | +0.03 |
| O17 | +0.000 | +0.00 | +0.01 | +0.01 ± 0.01 | +0.03 | +0.02 |
| O18 | -0.002 | +0.04 | +0.03 | +0.07 ± 0.02 | +0.08 | +0.05 |
| O19 | -0.005 | -0.16 | +0.07 | -0.09 ± <0.01 | -0.05 | -0.09 |
| O20 | -0.001 | -0.04 | +0.01 | -0.03 ± 0.02 | +0.07 | -0.01 |
| O21 | +0.000 | +0.04 | +0.00 | +0.05 ± 0.01 | +0.03 | +0.04 |
| O22 | +0.001 | +0.10 | -0.01 | +0.09 ± 0.02 | +0.08 | +0.10 |
| O23 | +0.000 | +0.00 | +0.00 | +0.00 ± <0.01 | +0.03 | +0.00 |
| O24 | +0.000 | +0.00 | +0.00 | +0.00 ± <0.01 | -0.04 | +0.00 |
| O25 | -0.003 | -0.11 | +0.04 | -0.08 ± 0.04 | -0.09 | -0.04 |
| O26 | -0.016 | -0.46 | +0.26 | -0.20 ± 0.27 | +0.39 | +0.08 |
| O27 | -0.002 | -0.06 | +0.04 | -0.02 ± 0.01 | +0.05 | -0.03 |
| O28 | -0.002 | -0.09 | +0.04 | -0.05 ± <0.01 | -0.06 | -0.05 |
| O29 | -0.025 | -0.89 | +0.37 | -0.51 ± 0.29 | +0.50 | -0.22 |
| O30 | -0.021 | -0.92 | +0.32 | -0.60 ± 0.09 | +0.30 | -0.51 |
| O31 | -0.025 | -0.93 | +0.38 | -0.55 ± 0.31 | +0.52 | -0.24 |
| O32 | -0.009 | -0.52 | +0.12 | -0.39 ± 0.12 | -0.19 | -0.27 |
| O33 | -0.033 | -1.48 | +0.49 | -0.99 ± 0.05 | +0.56 | -0.94 |
| O34 | -0.014 | -0.89 | +0.19 | -0.69 ± 0.11 | -0.31 | -0.58 |
| O35 | -0.034 | -1.53 | +0.50 | -1.02 ± 0.05 | -0.60 | -0.97 |
| O36 | -0.030 | -1.42 | +0.45 | -0.97 ± 0.08 | +0.51 | -0.89 |
| O37 | -0.029 | -1.13 | +0.43 | -0.70 ± 0.07 | -0.38 | -0.62 |
| O38 | -0.002 | -0.01 | +0.04 | +0.02 ± 0.02 | +0.07 | +0.01 |
| O39 | -0.030 | -1.18 | +0.45 | -0.73 ± 0.06 | -0.44 | -0.67 |
| O40 | -0.001 | +0.02 | +0.01 | +0.03 ± <0.01 | -0.06 | +0.03 |
| O41 | -0.002 | -0.05 | +0.03 | -0.02 ± 0.01 | +0.05 | -0.03 |
| O42 | -0.003 | -0.08 | +0.04 | -0.04 ± 0.01 | -0.08 | -0.03 |
| V1 | +0.004 | +0.08 | -0.09 | -0.01 ± <0.01 | +0.05 | -0.01 |
| V2 | +0.030 | +0.38 | -0.73 | -0.35 ± 0.03 | -0.40 | -0.32 |
| V3 | +0.042 | +0.43 | -1.00 | -0.57 ± 0.08 | -0.56 | -0.49 |
| V4 | +0.041 | +0.81 | -0.99 | -0.18 ± 0.10 | -0.27 | -0.08 |
| V5 | +0.039 | +0.44 | -0.95 | -0.51 ± 0.07 | -0.55 | -0.44 |
| V6 | +0.048 | +0.86 | -1.14 | -0.27 ± 0.10 | +0.26 | -0.17 |
| V7 | +0.004 | +0.08 | -0.09 | -0.02 ± <0.01 | +0.05 | -0.02 |
| V8 | +1.224 | +18.07 | -29.81 | -11.74 ± 4.76 | +8.96 | -6.98 |
| V9 | +1.235 | +18.38 | -30.09 | -11.71 ± 4.67 | +8.26 | -7.04 |
| V10 | +0.086 | +0.88 | -2.08 | -1.20 ± 0.24 | -0.30 | -0.96 |
| V11 | +0.089 | +0.98 | -2.15 | -1.17 ± 0.24 | -0.31 | -0.93 |
| V12 | +0.040 | +0.37 | -0.96 | -0.59 ± 0.08 | -0.58 | -0.51 |
| Nb1 | +0.007 | +0.00 | -0.04 | -0.04 ± 0.93 | +0.06 | -0.97 |
| Nb2 | +0.006 | -0.01 | -0.04 | -0.05 ± 0.91 | +0.06 | -0.97 |
| Nb3 | +0.007 | -0.26 | -0.04 | -0.30 ± 0.96 | -0.26 | -1.26 |
| Nb4 | +0.007 | -0.68 | -0.05 | -0.73 ± 0.88 | +0.38 | -1.61 |
| Sn1 | +0.000 | +1.34 | +0.01 | +1.34 ± 0.19 | +0.05 | +1.16 |
| Sn2 | +0.000 | +2.00 | +0.01 | +2.01 ± 0.30 | +0.06 | +1.71 |

### V3O7, a competing phase

Within 0.02 Å its space group is C2/c, and its cell of 60 atoms has these vectors in Å, which fix x, y and z: a₁ = (0.0000, -3.6484, 0.0000); a₂ = (-10.9185, 1.8242, 0.0772); a₃ = (1.9142, 0.0000, -18.0414). Each atom's number in VASP's tables for this cell (a supercell has its own), its site and its fractional coordinates are:

```
  1 O1    0.13905 0.78739 0.06661
  2 O2    0.25350 0.00936 0.14066
  3 O3    0.07593 0.65832 0.76989
  4 O4    0.95865 0.42535 0.04665
  5 O5    0.46016 0.41511 0.33378
  6 O6    0.43566 0.36350 0.15134
  7 O4    0.04135 0.57465 0.95335
  8 O6    0.07217 0.63650 0.34866
  9 O7    0.16158 0.82118 0.23004
 10 O5    0.04504 0.58489 0.16622
 11 O8    0.74407 0.00000 0.25000
 12 O9    0.07036 0.61421 0.56333
 13 O3    0.41762 0.34168 0.73011
 14 O1    0.86094 0.21261 0.93339
 15 O1    0.64833 0.78739 0.56661
 16 O10   0.14416 0.80066 0.91287
 17 O10   0.85584 0.19934 0.08713
 18 O9    0.45614 0.38579 0.93667
 19 O7    0.65960 0.82118 0.73004
 20 O3    0.58238 0.65832 0.26989
 21 O8    0.25593 0.00000 0.75000
 22 O2    0.75586 0.00936 0.64066
 23 O11   0.27548 0.05083 0.97550
 24 O2    0.74650 0.99064 0.85934
 25 O6    0.92783 0.36350 0.65134
 26 O4    0.46670 0.42535 0.54665
 27 O5    0.53984 0.58489 0.66622
 28 O6    0.56433 0.63650 0.84866
 29 O7    0.34040 0.17882 0.26996
 30 O10   0.34350 0.19934 0.58713
 31 O11   0.77535 0.05083 0.47550
 32 O3    0.92407 0.34168 0.23011
 33 O4    0.53330 0.57465 0.45335
 34 O9    0.54385 0.61421 0.06333
 35 O11   0.72451 0.94917 0.02450
 36 O1    0.35166 0.21261 0.43339
 37 O11   0.22465 0.94917 0.52450
 38 O9    0.92964 0.38579 0.43667
 39 O2    0.24414 0.99064 0.35934
 40 O10   0.65650 0.80066 0.41287
 41 O5    0.95495 0.41511 0.83378
 42 O7    0.83842 0.17882 0.76996
 43 V1    0.22075 0.93658 0.05522
 44 V1    0.77925 0.06342 0.94478
 45 V2    0.01261 0.39068 0.93862
 46 V1    0.28417 0.06342 0.44478
 47 V3    0.90802 0.32321 0.75355
 48 V3    0.41519 0.32321 0.25355
 49 V4    0.80985 0.00000 0.75000
 50 V5    0.92475 0.33757 0.12242
 51 V2    0.37807 0.39068 0.43862
 52 V3    0.58481 0.67679 0.74645
 53 V5    0.41282 0.33757 0.62242
 54 V1    0.71583 0.93658 0.55522
 55 V3    0.09198 0.67679 0.24645
 56 V2    0.98739 0.60932 0.06138
 57 V2    0.62193 0.60932 0.56138
 58 V5    0.07524 0.66243 0.87758
 59 V4    0.19014 0.00000 0.25000
 60 V5    0.58718 0.66243 0.37759
```

| Site | Atoms in the cell | Neighbours (within 1.2 times either atom's nearest, as they are or scaled by covalent radii, with no atom but hydrogen between; a cation among anions lists only those) |
| --- | --- | --- |
| O1 | 4 | 2 V at 1.67–1.95 Å |
| O2 | 4 | 1 V at 1.66 Å |
| O3 | 4 | 3 V at 1.89–1.95 Å |
| O4 | 4 | 3 V at 1.76–2.01 Å |
| O5 | 4 | 2 V at 1.67–1.97 Å |
| O6 | 4 | 3 V at 1.90–1.95 Å |
| O7 | 4 | 2 V at 1.64–1.96 Å |
| O8 | 2 | 1 V at 1.63 Å |
| O9 | 4 | 1 V at 1.63 Å |
| O10 | 4 | 1 V at 1.57 Å |
| O11 | 4 | 3 V at 1.91–2.01 Å |
| V1 | 4 | 5 O at 1.66–2.01 Å |
| V2 | 4 | 5 O at 1.63–2.01 Å |
| V3 | 4 | 5 O at 1.64–1.95 Å |
| V4 | 2 | 3 O at 1.63–1.96 Å |
| V5 | 4 | 5 O at 1.57–1.95 Å |

The main run is in r²SCAN+U, on a 7×2×2 mesh of k-points. Its settings, its last cycles and its gradients are:

```
ENCUT = 600
LASPH = True
EDIFF = 1.2e-05
ISMEAR = 0
SIGMA = 0.03
ISPIN = 2
LDAU = True
LDAUL = -1 2
LDAUU = 0.0 2.6
METAGGA = R2SCAN
LEFG = True
LHYPERFINE = True
NGYROMAG = 1 1

       N       E                     dE             d eps       ncg     rms          rms(c)
DAV:  50    -0.655958781373E+03    0.21569E-04   -0.31160E-05 17010   0.480E-02    0.433E-02
DAV:  51    -0.655958766117E+03    0.15256E-04   -0.13861E-05 15450   0.390E-02    0.288E-02
DAV:  52    -0.655958758182E+03    0.79355E-05   -0.13117E-05 15050   0.424E-02
   1 F= -.65595876E+03 E0= -.65595876E+03  d E =-.355285E-14  mag=     6.0000

Electric field gradients (V/A^2)
---------------------------------------------------------------------
 ion       V_xx      V_yy      V_zz      V_xy      V_xz      V_yz
---------------------------------------------------------------------
   1      29.892     7.590   -37.481     0.658    -8.527     0.371
   2     -31.591     2.217    29.374    -0.869    17.616    -1.304
   3     -50.073    48.732     1.340    -0.065    -2.006     0.152
   4       0.767   -10.828    10.061    -3.853   -12.810    -5.275
   5     -21.897     0.839    21.058     0.936    14.403    -2.552
   6     -44.089    39.416     4.673     0.285   -17.220    -0.317
   7       0.765   -10.828    10.063    -3.856   -12.812    -5.274
   8     -44.090    39.415     4.675    -0.283   -17.220     0.317
   9      28.898     0.755   -29.654    -0.787    -1.158    -0.264
  10     -21.898     0.840    21.059    -0.939    14.403     2.552
  11       7.267    -9.148     1.881    -0.000     0.005     0.000
  12       3.580    -7.503     3.924    -4.668    -0.821    -2.796
  13     -50.074    48.734     1.339     0.062    -2.007    -0.152
  14      29.891     7.590   -37.481     0.658    -8.527     0.371
  15      29.892     7.588   -37.480    -0.658    -8.527    -0.371
  16      -7.082    10.233    -3.151     0.704     3.215    -0.696
  17      -7.080    10.231    -3.151     0.705     3.216    -0.696
  18       3.580    -7.504     3.924     4.666    -0.821     2.796
  19      28.897     0.756   -29.653     0.790    -1.158     0.264
  20     -50.074    48.735     1.339     0.062    -2.007    -0.152
  21       7.267    -9.148     1.881    -0.000     0.006     0.000
  22     -31.590     2.216    29.374     0.866    17.616     1.303
  23     -30.295    50.742   -20.447    -0.509   -26.456     0.111
  24     -31.591     2.216    29.375    -0.867    17.617    -1.303
  25     -44.090    39.415     4.675    -0.284   -17.220     0.316
  26       0.765   -10.827    10.062     3.856   -12.811     5.275
  27     -21.898     0.838    21.060     0.937    14.403    -2.551
  28     -44.090    39.416     4.674     0.286   -17.220    -0.316
  29      28.898     0.756   -29.654     0.788    -1.160     0.264
  30      -7.081    10.233    -3.152    -0.703     3.216     0.697
  31     -30.296    50.742   -20.447     0.510   -26.457    -0.111
  32     -50.073    48.732     1.341    -0.064    -2.006     0.152
  33       0.764   -10.828    10.063     3.853   -12.812     5.275
  34       3.580    -7.504     3.924     4.666    -0.822     2.796
  35     -30.295    50.741   -20.446    -0.509   -26.457     0.112
  36      29.891     7.588   -37.479    -0.658    -8.527    -0.371
  37     -30.295    50.741   -20.446     0.511   -26.457    -0.110
  38       3.580    -7.503     3.924    -4.668    -0.822    -2.796
  39     -31.591     2.215    29.375     0.868    17.616     1.304
  40      -7.083    10.234    -3.152    -0.704     3.215     0.696
  41     -21.898     0.840    21.058    -0.940    14.403     2.551
  42      28.899     0.755   -29.654    -0.788    -1.160    -0.264
  43     -34.067    26.243     7.824    -2.653    18.126     3.577
  44     -34.066    26.243     7.823    -2.652    18.126     3.577
  45       7.598   -13.501     5.903   -10.558     0.493    -2.895
  46     -34.065    26.241     7.825     2.650    18.126    -3.577
  47      -3.487    24.246   -20.760     0.209   -15.488    -0.964
  48      -3.487    24.244   -20.758    -0.209   -15.488     0.964
  49       4.609   -20.043    15.434    -0.000    -3.930    -0.000
  50      -6.559    29.782   -23.223     0.113    13.933    -4.743
  51       7.601   -13.503     5.901    10.559     0.493     2.895
  52      -3.486    24.244   -20.758    -0.209   -15.488     0.964
  53      -6.558    29.781   -23.222    -0.116    13.933     4.743
  54     -34.066    26.241     7.824     2.650    18.126    -3.577
  55      -3.486    24.246   -20.759     0.209   -15.488    -0.964
  56       7.598   -13.501     5.903   -10.559     0.493    -2.895
  57       7.602   -13.502     5.901    10.558     0.493     2.895
  58      -6.559    29.783   -23.223     0.114    13.933    -4.743
  59       4.609   -20.043    15.434    -0.000    -3.929     0.000
  60      -6.558    29.781   -23.222    -0.115    13.933     4.742
```

For an error bar it is repeated in LAK+U, on a 7×2×2 mesh of k-points. Its settings, its last cycles and its gradients are:

```
ENCUT = 600
LASPH = True
EDIFF = 1.2e-05
ISMEAR = 0
SIGMA = 0.03
ISPIN = 2
LDAU = True
LDAUL = -1 2
LDAUU = 0.0 2.6
METAGGA = LAK
LEFG = True
LHYPERFINE = True
NGYROMAG = 1 1

       N       E                     dE             d eps       ncg     rms          rms(c)
DAV:  30    -0.371265241623E+03   -0.28892E-04   -0.57649E-05 16410   0.506E-02    0.132E-02
DAV:  31    -0.371265256039E+03   -0.14416E-04   -0.29879E-05 15640   0.418E-02    0.131E-02
DAV:  32    -0.371265259095E+03   -0.30557E-05   -0.17506E-05 15400   0.317E-02
   1 F= -.37126526E+03 E0= -.37126526E+03  d E =-.266669E-43  mag=     6.0000

Electric field gradients (V/A^2)
---------------------------------------------------------------------
 ion       V_xx      V_yy      V_zz      V_xy      V_xz      V_yz
---------------------------------------------------------------------
   1      30.041     6.805   -36.846     0.394    -9.368     0.438
   2     -29.974     0.795    29.179    -0.888    20.085    -1.077
   3     -47.621    46.525     1.096    -0.060    -1.935     0.119
   4       0.085   -10.010     9.924    -3.806   -13.705    -4.906
   5     -20.099    -0.849    20.948     0.987    16.100    -2.207
   6     -42.170    37.306     4.865     0.270   -16.030    -0.234
   7       0.083   -10.010     9.926    -3.808   -13.707    -4.906
   8     -42.170    37.305     4.866    -0.268   -16.030     0.235
   9      30.021    -0.589   -29.432    -0.507    -2.746    -0.307
  10     -20.100    -0.848    20.948    -0.989    16.100     2.206
  11       5.842    -7.062     1.219     0.000    -0.091     0.000
  12       2.329    -5.184     2.855    -4.302    -0.914    -2.527
  13     -47.622    46.527     1.095     0.058    -1.936    -0.119
  14      30.040     6.805   -36.845     0.394    -9.367     0.438
  15      30.041     6.803   -36.844    -0.393    -9.367    -0.438
  16      -1.358     7.360    -6.002     0.765     6.325    -0.764
  17      -1.356     7.358    -6.002     0.766     6.327    -0.764
  18       2.330    -5.185     2.855     4.301    -0.913     2.526
  19      30.020    -0.588   -29.432     0.510    -2.745     0.308
  20     -47.622    46.527     1.094     0.058    -1.936    -0.119
  21       5.842    -7.062     1.219     0.000    -0.091     0.000
  22     -29.974     0.794    29.180     0.885    20.085     1.076
  23     -29.513    48.309   -18.795    -0.438   -25.123     0.073
  24     -29.974     0.794    29.180    -0.885    20.086    -1.076
  25     -42.170    37.305     4.866    -0.268   -16.030     0.234
  26       0.083   -10.009     9.925     3.808   -13.706     4.907
  27     -20.100    -0.850    20.950     0.989    16.101    -2.206
  28     -42.171    37.306     4.865     0.270   -16.030    -0.233
  29      30.021    -0.589   -29.432     0.508    -2.747     0.307
  30      -1.356     7.359    -6.003    -0.764     6.327     0.764
  31     -29.514    48.308   -18.795     0.440   -25.123    -0.073
  32     -47.621    46.524     1.096    -0.060    -1.935     0.119
  33       0.083   -10.009     9.926     3.806   -13.707     4.907
  34       2.330    -5.185     2.855     4.300    -0.914     2.526
  35     -29.513    48.307   -18.794    -0.438   -25.124     0.073
  36      30.040     6.803   -36.844    -0.394    -9.367    -0.438
  37     -29.513    48.308   -18.794     0.440   -25.124    -0.072
  38       2.329    -5.184     2.855    -4.302    -0.914    -2.527
  39     -29.974     0.793    29.181     0.887    20.086     1.077
  40      -1.359     7.361    -6.002    -0.765     6.325     0.764
  41     -20.100    -0.848    20.947    -0.990    16.100     2.205
  42      30.022    -0.590   -29.432    -0.508    -2.747    -0.307
  43     -33.864    24.561     9.303    -2.674    19.533     3.629
  44     -33.863    24.561     9.302    -2.674    19.533     3.629
  45       6.180   -10.768     4.588   -10.321     0.860    -2.860
  46     -33.862    24.558     9.303     2.672    19.533    -3.629
  47      -1.787    22.795   -21.008     0.172   -14.186    -1.062
  48      -1.787    22.793   -21.006    -0.172   -14.186     1.061
  49       3.468   -17.808    14.340     0.000    -4.150    -0.000
  50      -1.801    26.975   -25.174     0.097    16.122    -4.613
  51       6.183   -10.769     4.586    10.322     0.861     2.860
  52      -1.786    22.793   -21.007    -0.172   -14.187     1.061
  53      -1.801    26.974   -25.174    -0.100    16.122     4.613
  54     -33.862    24.559     9.303     2.672    19.533    -3.629
  55      -1.787    22.794   -21.008     0.172   -14.186    -1.062
  56       6.180   -10.768     4.588   -10.321     0.861    -2.859
  57       6.183   -10.769     4.586    10.321     0.860     2.859
  58      -1.802    26.976   -25.175     0.099    16.123    -4.613
  59       3.468   -17.808    14.340     0.000    -4.150    -0.000
  60      -1.801    26.974   -25.174    -0.099    16.122     4.613
```

In r²SCAN, every nucleus was given a gyromagnetic ratio of 1 MHz/T, so a coupling in MHz, times half of the cell's moment of 6.000 μB, is a field in tesla.

```
Fermi contact (isotropic) hyperfine coupling parameter (MHz)
 -------------------------------------------------------------
  ion      A_pw      A_1PS     A_1AE     A_1c      A_tot
 -------------------------------------------------------------
   1      -0.038    -0.038    -0.165     0.033    -0.165
   2      -0.006    -0.006    -0.021     0.006    -0.021
   3      -0.006    -0.006     0.005     0.007     0.005
   4      -0.042    -0.042    -0.066     0.043    -0.066
   5      -0.018    -0.018     0.155     0.030     0.155
   6      -0.002    -0.002     0.002     0.003     0.002
   7      -0.042    -0.042    -0.066     0.043    -0.066
   8      -0.002    -0.002     0.002     0.003     0.002
   9      -0.055    -0.055    -0.176     0.051    -0.176
  10      -0.018    -0.018     0.155     0.030     0.155
  11      -0.588    -0.588    -1.233     0.577    -1.233
  12      -0.554    -0.554    -1.179     0.543    -1.179
  13      -0.006    -0.006     0.005     0.007     0.005
  14      -0.038    -0.038    -0.165     0.033    -0.165
  15      -0.038    -0.038    -0.165     0.033    -0.165
  16      -0.022    -0.022    -0.034     0.023    -0.034
  17      -0.022    -0.022    -0.034     0.023    -0.034
  18      -0.554    -0.554    -1.179     0.543    -1.179
  19      -0.055    -0.055    -0.176     0.051    -0.176
  20      -0.006    -0.006     0.005     0.007     0.005
  21      -0.588    -0.588    -1.233     0.577    -1.233
  22      -0.006    -0.006    -0.021     0.006    -0.021
  23      -0.004    -0.004    -0.000     0.004    -0.000
  24      -0.006    -0.006    -0.021     0.006    -0.021
  25      -0.002    -0.002     0.002     0.003     0.002
  26      -0.042    -0.042    -0.066     0.043    -0.066
  27      -0.018    -0.018     0.155     0.030     0.155
  28      -0.002    -0.002     0.002     0.003     0.002
  29      -0.055    -0.055    -0.176     0.051    -0.176
  30      -0.022    -0.022    -0.034     0.023    -0.034
  31      -0.004    -0.004    -0.000     0.004    -0.000
  32      -0.006    -0.006     0.005     0.007     0.005
  33      -0.042    -0.042    -0.066     0.043    -0.066
  34      -0.554    -0.554    -1.179     0.543    -1.179
  35      -0.004    -0.004    -0.000     0.004    -0.000
  36      -0.038    -0.038    -0.165     0.033    -0.165
  37      -0.004    -0.004    -0.000     0.004    -0.000
  38      -0.554    -0.554    -1.179     0.543    -1.179
  39      -0.006    -0.006    -0.021     0.006    -0.021
  40      -0.022    -0.022    -0.034     0.023    -0.034
  41      -0.018    -0.018     0.155     0.030     0.155
  42      -0.055    -0.055    -0.176     0.051    -0.176
  43       0.187     0.187     0.189    -0.289     0.189
  44       0.187     0.187     0.189    -0.289     0.189
  45       3.881     3.878     3.451    -5.974     3.455
  46       0.187     0.187     0.189    -0.289     0.189
  47       0.221     0.220     0.320    -0.337     0.320
  48       0.221     0.220     0.320    -0.337     0.320
  49       3.894     3.891     3.237    -6.001     3.240
  50       0.113     0.113     0.385    -0.169     0.385
  51       3.881     3.878     3.451    -5.974     3.455
  52       0.221     0.220     0.320    -0.337     0.320
  53       0.113     0.113     0.385    -0.169     0.385
  54       0.187     0.187     0.189    -0.289     0.189
  55       0.221     0.220     0.320    -0.337     0.320
  56       3.881     3.878     3.451    -5.974     3.455
  57       3.881     3.878     3.451    -5.974     3.455
  58       0.113     0.113     0.385    -0.169     0.385
  59       3.894     3.891     3.237    -6.001     3.240
  60       0.113     0.113     0.385    -0.169     0.385

Dipolar hyperfine coupling parameters (MHz)
 ---------------------------------------------------------------------
  ion      A_xx      A_yy      A_zz      A_xy      A_xz      A_yz
 ---------------------------------------------------------------------
   1       0.046    -0.105     0.059     0.022     0.018    -0.001
   2       0.108    -0.108    -0.000     0.015    -0.061    -0.019
   3      -0.000    -0.020     0.020    -0.002    -0.001     0.002
   4       0.069    -0.109     0.040    -0.021    -0.048    -0.013
   5       0.090    -0.097     0.007     0.020    -0.016     0.002
   6       0.014    -0.015     0.001     0.004    -0.022     0.000
   7       0.069    -0.109     0.040    -0.021    -0.048    -0.013
   8       0.014    -0.015     0.001    -0.004    -0.022    -0.000
   9       0.059    -0.083     0.024    -0.019     0.050    -0.008
  10       0.090    -0.097     0.007    -0.020    -0.016    -0.002
  11      -0.206     0.417    -0.211    -0.000    -0.007    -0.000
  12      -0.197     0.383    -0.186     0.030     0.026     0.015
  13      -0.000    -0.020     0.020     0.002    -0.001    -0.002
  14       0.046    -0.105     0.059     0.022     0.018    -0.001
  15       0.046    -0.105     0.059    -0.022     0.018     0.001
  16       0.042    -0.022    -0.020     0.003    -0.016    -0.003
  17       0.042    -0.022    -0.020     0.003    -0.016    -0.003
  18      -0.197     0.383    -0.186    -0.030     0.026    -0.015
  19       0.059    -0.084     0.024     0.019     0.050     0.008
  20      -0.000    -0.020     0.020     0.002    -0.001    -0.002
  21      -0.206     0.417    -0.211     0.000    -0.007    -0.000
  22       0.108    -0.108    -0.000    -0.015    -0.061     0.019
  23       0.028    -0.026    -0.002    -0.000     0.000     0.001
  24       0.108    -0.108    -0.000     0.015    -0.061    -0.019
  25       0.014    -0.015     0.001    -0.004    -0.022    -0.000
  26       0.069    -0.109     0.040     0.021    -0.048     0.013
  27       0.090    -0.097     0.007     0.020    -0.016     0.002
  28       0.014    -0.015     0.001     0.004    -0.022     0.000
  29       0.059    -0.084     0.024     0.019     0.050     0.008
  30       0.042    -0.022    -0.020    -0.003    -0.016     0.003
  31       0.028    -0.026    -0.002     0.000     0.000    -0.001
  32      -0.000    -0.020     0.020    -0.002    -0.001     0.002
  33       0.069    -0.109     0.040     0.021    -0.048     0.013
  34      -0.197     0.383    -0.186    -0.030     0.026    -0.015
  35       0.028    -0.026    -0.002    -0.000     0.000     0.001
  36       0.046    -0.105     0.059    -0.022     0.018     0.001
  37       0.028    -0.026    -0.002     0.000     0.000    -0.001
  38      -0.197     0.383    -0.186     0.030     0.026     0.015
  39       0.108    -0.108    -0.000    -0.015    -0.061     0.019
  40       0.042    -0.022    -0.020    -0.003    -0.016     0.003
  41       0.090    -0.097     0.007    -0.020    -0.016    -0.002
  42       0.059    -0.084     0.024    -0.019     0.050    -0.008
  43       0.037    -0.131     0.094    -0.001     0.008     0.012
  44       0.037    -0.131     0.094    -0.001     0.008     0.012
  45       1.566    -3.236     1.670     0.474     0.080     0.216
  46       0.037    -0.131     0.094     0.001     0.008    -0.012
  47       0.011    -0.112     0.101    -0.005     0.045    -0.018
  48       0.011    -0.112     0.101     0.005     0.045     0.018
  49       1.639    -3.272     1.634    -0.000    -0.056    -0.000
  50      -0.010    -0.012     0.022    -0.011    -0.070     0.003
  51       1.566    -3.236     1.670    -0.474     0.080    -0.216
  52       0.011    -0.112     0.101     0.005     0.045     0.018
  53      -0.010    -0.012     0.022     0.011    -0.070    -0.003
  54       0.037    -0.131     0.094     0.001     0.008    -0.012
  55       0.011    -0.112     0.101    -0.005     0.045    -0.018
  56       1.566    -3.236     1.670     0.474     0.080     0.216
  57       1.566    -3.236     1.670    -0.474     0.080    -0.216
  58      -0.010    -0.012     0.022    -0.011    -0.070     0.003
  59       1.639    -3.272     1.634    -0.000    -0.056    -0.000
  60      -0.010    -0.012     0.022     0.011    -0.070    -0.003
```

In LAK, every nucleus was given a gyromagnetic ratio of 1 MHz/T, so a coupling in MHz, times half of the cell's moment of 6.000 μB, is a field in tesla.

```
Fermi contact (isotropic) hyperfine coupling parameter (MHz)
 -------------------------------------------------------------
  ion      A_pw      A_1PS     A_1AE     A_1c      A_tot
 -------------------------------------------------------------
   1      -0.027    -0.026    -0.075     0.025    -0.076
   2      -0.004    -0.003     0.042     0.007     0.041
   3      -0.005    -0.005     0.007     0.006     0.007
   4      -0.043    -0.042    -0.017     0.046    -0.018
   5      -0.019    -0.018     0.185     0.032     0.185
   6      -0.002    -0.002     0.003     0.002     0.003
   7      -0.043    -0.042    -0.017     0.046    -0.018
   8      -0.002    -0.002     0.003     0.002     0.003
   9      -0.051    -0.051    -0.124     0.049    -0.125
  10      -0.019    -0.018     0.185     0.032     0.185
  11      -0.643    -0.641    -1.520     0.622    -1.522
  12      -0.603    -0.601    -1.441     0.582    -1.443
  13      -0.005    -0.005     0.007     0.006     0.007
  14      -0.027    -0.026    -0.075     0.025    -0.076
  15      -0.027    -0.026    -0.075     0.025    -0.076
  16      -0.023    -0.023    -0.036     0.023    -0.036
  17      -0.023    -0.023    -0.036     0.023    -0.036
  18      -0.603    -0.601    -1.441     0.582    -1.443
  19      -0.051    -0.051    -0.124     0.049    -0.125
  20      -0.005    -0.005     0.007     0.006     0.007
  21      -0.643    -0.641    -1.520     0.622    -1.522
  22      -0.004    -0.003     0.042     0.007     0.041
  23      -0.003    -0.003     0.004     0.003     0.003
  24      -0.004    -0.003     0.042     0.007     0.041
  25      -0.002    -0.002     0.003     0.002     0.003
  26      -0.043    -0.042    -0.017     0.046    -0.018
  27      -0.019    -0.018     0.185     0.032     0.185
  28      -0.002    -0.002     0.003     0.002     0.003
  29      -0.051    -0.051    -0.124     0.049    -0.125
  30      -0.023    -0.023    -0.036     0.023    -0.036
  31      -0.003    -0.003     0.004     0.003     0.003
  32      -0.005    -0.005     0.007     0.006     0.007
  33      -0.043    -0.042    -0.017     0.046    -0.018
  34      -0.603    -0.601    -1.441     0.582    -1.443
  35      -0.003    -0.003     0.004     0.003     0.003
  36      -0.027    -0.026    -0.075     0.025    -0.076
  37      -0.003    -0.003     0.004     0.003     0.003
  38      -0.603    -0.601    -1.441     0.582    -1.443
  39      -0.004    -0.003     0.042     0.007     0.041
  40      -0.023    -0.023    -0.036     0.023    -0.036
  41      -0.019    -0.018     0.185     0.032     0.185
  42      -0.051    -0.051    -0.124     0.049    -0.125
  43       0.177     0.176     0.207    -0.271     0.207
  44       0.177     0.176     0.207    -0.271     0.207
  45       3.964     3.960     4.329    -6.070     4.332
  46       0.177     0.176     0.207    -0.271     0.207
  47       0.212     0.212     0.352    -0.322     0.352
  48       0.212     0.212     0.352    -0.322     0.352
  49       3.983     3.980     4.125    -6.107     4.128
  50       0.110     0.110     0.398    -0.162     0.398
  51       3.964     3.960     4.329    -6.070     4.332
  52       0.212     0.212     0.352    -0.322     0.352
  53       0.110     0.110     0.398    -0.162     0.398
  54       0.177     0.176     0.207    -0.271     0.207
  55       0.212     0.212     0.352    -0.322     0.352
  56       3.964     3.960     4.329    -6.070     4.332
  57       3.964     3.960     4.329    -6.070     4.332
  58       0.110     0.110     0.398    -0.162     0.398
  59       3.983     3.980     4.125    -6.107     4.128
  60       0.110     0.110     0.398    -0.162     0.398

Dipolar hyperfine coupling parameters (MHz)
 ---------------------------------------------------------------------
  ion      A_xx      A_yy      A_zz      A_xy      A_xz      A_yz
 ---------------------------------------------------------------------
   1       0.038    -0.108     0.071     0.023     0.022     0.000
   2       0.100    -0.103     0.003     0.013    -0.058    -0.020
   3       0.000    -0.019     0.019    -0.002    -0.002     0.002
   4       0.067    -0.103     0.037    -0.021    -0.043    -0.016
   5       0.082    -0.093     0.010     0.017    -0.019    -0.001
   6       0.014    -0.015     0.001     0.004    -0.022     0.000
   7       0.067    -0.103     0.037    -0.021    -0.043    -0.016
   8       0.014    -0.015     0.001    -0.004    -0.022    -0.000
   9       0.055    -0.085     0.029    -0.019     0.050    -0.007
  10       0.082    -0.093     0.010    -0.017    -0.019     0.001
  11      -0.210     0.427    -0.217     0.000    -0.004    -0.000
  12      -0.202     0.391    -0.189     0.028     0.027     0.015
  13       0.000    -0.019     0.019     0.002    -0.002    -0.002
  14       0.038    -0.108     0.071     0.023     0.022     0.000
  15       0.038    -0.108     0.071    -0.023     0.022    -0.000
  16       0.038    -0.020    -0.018     0.003    -0.015    -0.003
  17       0.038    -0.020    -0.018     0.003    -0.015    -0.003
  18      -0.202     0.391    -0.189    -0.028     0.027    -0.015
  19       0.055    -0.085     0.029     0.019     0.050     0.007
  20       0.000    -0.019     0.019     0.002    -0.002    -0.002
  21      -0.210     0.427    -0.217     0.000    -0.004     0.000
  22       0.100    -0.103     0.003    -0.013    -0.058     0.020
  23       0.026    -0.025    -0.002    -0.000     0.001     0.001
  24       0.100    -0.103     0.003     0.013    -0.058    -0.020
  25       0.014    -0.015     0.001    -0.004    -0.022    -0.000
  26       0.067    -0.103     0.037     0.021    -0.043     0.016
  27       0.082    -0.093     0.010     0.017    -0.019    -0.001
  28       0.014    -0.015     0.001     0.004    -0.022     0.000
  29       0.055    -0.085     0.029     0.019     0.050     0.007
  30       0.038    -0.020    -0.018    -0.003    -0.015     0.003
  31       0.026    -0.025    -0.002     0.000     0.001    -0.001
  32       0.000    -0.019     0.019    -0.002    -0.002     0.002
  33       0.067    -0.103     0.037     0.021    -0.043     0.016
  34      -0.202     0.391    -0.189    -0.028     0.027    -0.015
  35       0.026    -0.025    -0.002    -0.000     0.001     0.001
  36       0.038    -0.108     0.071    -0.023     0.022    -0.000
  37       0.026    -0.025    -0.002     0.000     0.001    -0.001
  38      -0.202     0.391    -0.189     0.028     0.027     0.015
  39       0.100    -0.103     0.003    -0.013    -0.058     0.020
  40       0.038    -0.020    -0.018    -0.003    -0.015     0.003
  41       0.082    -0.093     0.010    -0.017    -0.019     0.001
  42       0.055    -0.085     0.029    -0.019     0.050    -0.007
  43       0.033    -0.118     0.084    -0.001     0.008     0.011
  44       0.033    -0.118     0.084    -0.001     0.008     0.011
  45       1.585    -3.269     1.684     0.472     0.078     0.217
  46       0.033    -0.118     0.084     0.001     0.008    -0.011
  47       0.007    -0.097     0.090    -0.003     0.037    -0.015
  48       0.007    -0.097     0.090     0.003     0.037     0.015
  49       1.653    -3.306     1.653    -0.000    -0.052    -0.000
  50      -0.012    -0.010     0.021    -0.009    -0.061     0.002
  51       1.585    -3.269     1.684    -0.472     0.078    -0.217
  52       0.007    -0.097     0.090     0.003     0.037     0.015
  53      -0.012    -0.010     0.021     0.009    -0.061    -0.002
  54       0.033    -0.118     0.084     0.001     0.008    -0.011
  55       0.007    -0.097     0.090    -0.003     0.037    -0.015
  56       1.585    -3.269     1.684     0.472     0.078     0.217
  57       1.585    -3.269     1.684    -0.472     0.078    -0.217
  58      -0.012    -0.010     0.021    -0.009    -0.061     0.002
  59       1.653    -3.306     1.653    -0.000    -0.052    -0.000
  60      -0.012    -0.010     0.021     0.009    -0.061    -0.002
```

At V1, atom 43 of the table, the tensor's principal values are 14.10, 26.92 and -41.03 V/Å². As 1 V/Å² is 10²⁰ V/m², Vzz = -4.103×10²¹ V/m², and η = |1.410 − (2.692)|/4.103 = 0.31. Its coupling is C_Q = eQVzz/h = 0.02418 × (-52) × (-4.103) = 5.159 MHz.

| Site | Atoms | Vzz (10²¹ V/m²) | η |
| --- | --- | --- | --- |
| O1 | 4 | -3.855 ± 0.041 | 0.61 ± 0.04 |
| O2 | 4 | -3.632 ± 0.016 | 0.88 ± 0.08 |
| O3 | 4 | -5.015 ± 0.245 | 0.94 ± 0.01 |
| O4 | 4 | +1.920 ± 0.049 | 0.66 ± 0.06 |
| O5 | 4 | -2.638 ± 0.024 | 0.94 ± 0.01 |
| O6 | 4 | -4.956 ± 0.244 | 0.59 ± 0.01 |
| O7 | 4 | -2.968 ± 0.048 | 0.95 ± 0.01 |
| O8 | 2 | -0.915 ± 0.209 | 0.59 ± 0.07 |
| O9 | 4 | -0.982 ± 0.201 | 0.08 ± 0.03 |
| O10 | 4 | +1.029 ± 0.020 | 0.74 ± 0.32 |
| O11 | 4 | -5.228 ± 0.244 | 0.94 ± <0.01 |
| V1 | 4 | -4.103 ± 0.058 | 0.31 ± 0.09 |
| V2 | 4 | -1.814 ± 0.225 | 0.36 ± 0.10 |
| V3 | 4 | -2.987 ± 0.132 | 0.63 ± 0.03 |
| V4 | 2 | -2.004 ± 0.224 | 0.67 ± 0.10 |
| V5 | 4 | -3.141 ± 0.227 | 0.93 ± 0.30 |

| Site | Nucleus | C_Q (MHz) | Lines with no applied or hyperfine field (MHz) |
| --- | --- | --- | --- |
| O1 | ¹⁷O | +2.39 ± 0.03 | 0.48, 0.67 |
| O2 | ¹⁷O | +2.25 ± 0.01 | 0.55, 0.61 |
| O3 | ¹⁷O | +3.10 ± 0.15 | 0.79, 0.83 |
| O4 | ¹⁷O | -1.19 ± 0.03 | 0.25, 0.33 |
| O5 | ¹⁷O | +1.63 ± 0.02 | 0.42, 0.44 |
| O6 | ¹⁷O | +3.07 ± 0.15 | 0.61, 0.87 |
| O7 | ¹⁷O | +1.84 ± 0.03 | 0.47, 0.49 |
| O8 | ¹⁷O | +0.566 ± 0.129 | 0.112, 0.160 |
| O9 | ¹⁷O | +0.608 ± 0.124 | 0.092, 0.182 |
| O10 | ¹⁷O | -0.637 ± 0.012 | 0.141, 0.176 |
| O11 | ¹⁷O | +3.24 ± 0.15 | 0.82, 0.86 |
| V1 | ⁵¹V | +5.16 ± 0.07 | 0.48, 0.71, 1.09 |
| V2 | ⁵¹V | +2.28 ± 0.28 | 0.23, 0.31, 0.48 |
| V3 | ⁵¹V | +3.76 ± 0.17 | 0.51, 0.49, 0.77 |
| V4 | ⁵¹V | +2.52 ± 0.28 | 0.36, 0.33, 0.51 |
| V5 | ⁵¹V | +3.95 ± 0.29 | 0.71, 0.52, 0.77 |

A contact field is the valence coupling A_tot and the core's A_1c together. The table's values are r²SCAN's, but for its last column. At V4 the field is (3.240 + (-6.001)) × 3.000 = -8.28 T. A negative field opposes the cell's net magnetic moment. Moments are those inside a sphere round each atom.

| Site | Moment (μB) | Valence part (T) | Core part (T) | Contact field (T) | Largest dipolar part (T) | Contact field in LAK (T) |
| --- | --- | --- | --- | --- | --- | --- |
| O1 | -0.007 | -0.49 | +0.10 | -0.40 ± 0.24 | -0.32 | -0.15 |
| O2 | -0.002 | -0.06 | +0.02 | -0.04 ± 0.19 | +0.41 | +0.14 |
| O3 | -0.001 | +0.01 | +0.02 | +0.04 ± <0.01 | -0.06 | +0.04 |
| O4 | -0.008 | -0.20 | +0.13 | -0.07 ± 0.15 | -0.34 | +0.08 |
| O5 | -0.004 | +0.46 | +0.09 | +0.55 ± 0.10 | -0.30 | +0.65 |
| O6 | -0.001 | +0.01 | +0.01 | +0.01 ± <0.01 | +0.09 | +0.01 |
| O7 | -0.010 | -0.53 | +0.15 | -0.37 ± 0.15 | +0.29 | -0.23 |
| O8 | -0.110 | -3.70 | +1.73 | -1.97 ± 0.73 | +1.25 | -2.70 |
| O9 | -0.103 | -3.54 | +1.63 | -1.91 ± 0.67 | +1.16 | -2.58 |
| O10 | -0.004 | -0.10 | +0.07 | -0.03 ± 0.01 | +0.14 | -0.04 |
| O11 | -0.001 | +0.00 | +0.01 | +0.01 ± 0.01 | +0.08 | +0.02 |
| V1 | +0.034 | +0.57 | -0.87 | -0.30 ± 0.11 | -0.39 | -0.19 |
| V2 | +0.693 | +10.36 | -17.92 | -7.56 ± 2.34 | -9.87 | -5.21 |
| V3 | +0.040 | +0.96 | -1.01 | -0.05 ± 0.14 | +0.36 | +0.09 |
| V4 | +0.695 | +9.72 | -18.00 | -8.28 ± 2.35 | -9.82 | -5.94 |
| V5 | +0.020 | +1.15 | -0.51 | +0.65 ± 0.06 | +0.24 | +0.71 |

### Nb2O5, a competing phase

Within 0.02 Å its space group is C2/c, and its cell of 14 atoms has these vectors in Å, which fix x, y and z: a₁ = (0.0000, 4.8738, 0.0000); a₂ = (-1.4506, 0.0000, 5.3569); a₃ = (6.3847, -2.4369, 0.0056). Each atom's number in VASP's tables for this cell (a supercell has its own), its site and its fractional coordinates are:

```
  1 O1    0.13353 0.62804 0.41143
  2 O1    0.72210 0.87197 0.58857
  3 O1    0.86647 0.37196 0.58857
  4 O1    0.27790 0.12804 0.41143
  5 O2    0.89975 0.25000 0.00000
  6 O2    0.10025 0.75000 0.00000
  7 O3    0.55166 0.46693 0.21699
  8 O3    0.33467 0.03307 0.78301
  9 O3    0.44834 0.53306 0.78301
 10 O3    0.66533 0.96694 0.21699
 11 Nb1   0.10184 0.75140 0.72068
 12 Nb1   0.38116 0.74860 0.27933
 13 Nb1   0.89816 0.24860 0.27933
 14 Nb1   0.61883 0.25140 0.72068
```

| Site | Atoms in the cell | Neighbours (within 1.2 times either atom's nearest, as they are or scaled by covalent radii, with no atom but hydrogen between; a cation among anions lists only those) |
| --- | --- | --- |
| O1 | 4 | 3 Nb at 1.95–2.21 Å |
| O2 | 2 | 2 Nb at 1.91 Å |
| O3 | 4 | 2 Nb at 1.80–2.06 Å |
| Nb1 | 4 | 6 O at 1.80–2.21 Å |

The main run is in r²SCAN, on a 5×5×4 mesh of k-points. Its settings, its last cycles and its gradients are:

```
ENCUT = 600
LASPH = True
EDIFF = 2.8e-06
ISMEAR = 0
SIGMA = 0.03
METAGGA = R2SCAN
LEFG = True

       N       E                     dE             d eps       ncg     rms          rms(c)
DAV:   8    -0.205343071980E+03    0.18668E-05   -0.37303E-05 10516   0.586E-02    0.128E-01
DAV:   9    -0.205343069036E+03    0.29435E-05   -0.35694E-06  5524   0.319E-02    0.388E-02
DAV:  10    -0.205343068210E+03    0.82670E-06   -0.45452E-06  5940   0.128E-02
   1 F= -.20534307E+03 E0= -.20534307E+03  d E =-.138490E-13

Electric field gradients (V/A^2)
---------------------------------------------------------------------
 ion       V_xx      V_yy      V_zz      V_xy      V_xz      V_yz
---------------------------------------------------------------------
   1       7.480    -5.161    -2.319   -17.176     8.355    23.656
   2       7.482    -5.161    -2.321    17.175     8.356   -23.655
   3       7.480    -5.161    -2.319   -17.176     8.355    23.656
   4       7.482    -5.161    -2.321    17.175     8.356   -23.655
   5      14.420     0.809   -15.229    -0.004    16.092    -0.001
   6      14.420     0.809   -15.229    -0.004    16.092    -0.001
   7      -4.404     4.991    -0.587     9.673    -1.298    -3.008
   8      -4.404     4.989    -0.585    -9.678    -1.299     3.006
   9      -4.404     4.991    -0.587     9.673    -1.298    -3.008
  10      -4.404     4.989    -0.585    -9.678    -1.299     3.006
  11     -15.382    -1.256    16.638   -15.559    44.408   -29.102
  12     -15.386    -1.254    16.640    15.564    44.406    29.102
  13     -15.382    -1.256    16.638   -15.559    44.408   -29.102
  14     -15.386    -1.254    16.640    15.564    44.406    29.102
```

For an error bar it is repeated in LAK, on a 5×5×4 mesh of k-points. Its settings, its last cycles and its gradients are:

```
ENCUT = 600
LASPH = True
EDIFF = 2.8e-06
ISMEAR = 0
SIGMA = 0.03
METAGGA = LAK
LEFG = True

       N       E                     dE             d eps       ncg     rms          rms(c)
DAV:  10    -0.329970668003E+02    0.21899E-04   -0.31581E-05  9196   0.706E-02    0.197E-02
DAV:  11    -0.329970629909E+02    0.38094E-05   -0.29525E-05  9188   0.425E-02    0.606E-03
DAV:  12    -0.329970631968E+02   -0.20593E-06   -0.10378E-06  5508   0.120E-02
   1 F= -.32997063E+02 E0= -.32997063E+02  d E =-.728159E-13

Electric field gradients (V/A^2)
---------------------------------------------------------------------
 ion       V_xx      V_yy      V_zz      V_xy      V_xz      V_yz
---------------------------------------------------------------------
   1       7.347    -3.876    -3.472   -17.448     6.989    23.455
   2       7.349    -3.876    -3.473    17.448     6.990   -23.454
   3       7.347    -3.876    -3.472   -17.448     6.989    23.455
   4       7.349    -3.876    -3.473    17.448     6.990   -23.454
   5      16.734     0.030   -16.764    -0.003    15.821    -0.001
   6      16.734     0.030   -16.764    -0.003    15.821    -0.001
   7      -6.384     3.724     2.660     8.965    -0.460    -4.912
   8      -6.385     3.723     2.662    -8.968    -0.460     4.910
   9      -6.384     3.724     2.660     8.965    -0.460    -4.912
  10      -6.385     3.723     2.662    -8.968    -0.460     4.910
  11     -16.960    -0.704    17.664   -15.372    42.064   -23.314
  12     -16.963    -0.702    17.666    15.377    42.063    23.314
  13     -16.960    -0.704    17.664   -15.372    42.064   -23.314
  14     -16.963    -0.702    17.666    15.377    42.063    23.314
```

At Nb1, atom 11 of the table, the tensor's principal values are -17.21, -47.04 and 64.25 V/Å². As 1 V/Å² is 10²⁰ V/m², Vzz = 6.425×10²¹ V/m², and η = |-1.721 − (-4.704)|/6.425 = 0.46. Its coupling is C_Q = eQVzz/h = 0.02418 × (-320) × (6.425) = -49.715 MHz.

| Site | Atoms | Vzz (10²¹ V/m²) | η |
| --- | --- | --- | --- |
| O1 | 4 | -3.531 ± 0.084 | 0.33 ± 0.10 |
| O2 | 2 | -2.228 ± 0.077 | 0.93 ± 0.07 |
| O3 | 4 | +1.189 ± 0.005 | 0.76 ± 0.13 |
| Nb1 | 4 | +6.425 ± 0.533 | 0.46 ± 0.07 |

| Site | Nucleus | C_Q (MHz) | Lines with no applied or hyperfine field (MHz) |
| --- | --- | --- | --- |
| O1 | ¹⁷O | +2.19 ± 0.05 | 0.36, 0.64 |
| O2 | ¹⁷O | +1.38 ± 0.05 | 0.35, 0.37 |
| O3 | ¹⁷O | -0.736 ± 0.003 | 0.166, 0.202 |
| Nb1 | ⁹³Nb | -49.7 ± 4.1 | 4.4, 3.8, 5.9, 8.1 |

### SnO2, a competing phase

Within 0.02 Å its space group is P42/mnm, and its cell of 6 atoms has these vectors in Å, which fix x, y and z: a₁ = (0.0000, 0.0000, 3.2006); a₂ = (4.7473, 0.0000, 0.0000); a₃ = (0.0000, 4.7473, 0.0000). Each atom's number in VASP's tables for this cell (a supercell has its own), its site and its fractional coordinates are:

```
  1 O1    0.50000 0.19419 0.19419
  2 O1    0.00000 0.69419 0.30581
  3 O1    0.00000 0.30581 0.69419
  4 O1    0.50000 0.80581 0.80581
  5 Sn1   0.00000 0.00000 0.00000
  6 Sn1   0.50000 0.50000 0.50000
```

| Site | Atoms in the cell | Neighbours (within 1.2 times either atom's nearest, as they are or scaled by covalent radii, with no atom but hydrogen between; a cation among anions lists only those) |
| --- | --- | --- |
| O1 | 4 | 3 Sn at 2.05–2.06 Å |
| Sn1 | 2 | 6 O at 2.05–2.06 Å |

The main run is in r²SCAN, on a 7×5×5 mesh of k-points. Its settings, its last cycles and its gradients are:

```
ENCUT = 600
LASPH = True
EDIFF = 1.2e-06
ISMEAR = 0
SIGMA = 0.03
METAGGA = R2SCAN
LEFG = True

       N       E                     dE             d eps       ncg     rms          rms(c)
DAV:   6    -0.847758410074E+02    0.76070E-05   -0.50652E-05  3712   0.187E-01    0.367E-02
DAV:   7    -0.847758367789E+02    0.42285E-05   -0.22359E-06  2088   0.119E-01    0.117E-02
DAV:   8    -0.847758371726E+02   -0.39373E-06   -0.73332E-06  2288   0.480E-02
   1 F= -.84775837E+02 E0= -.84775837E+02  d E =-.508777E-35

Electric field gradients (V/A^2)
---------------------------------------------------------------------
 ion       V_xx      V_yy      V_zz      V_xy      V_xz      V_yz
---------------------------------------------------------------------
   1     -23.588   -23.588    47.176    82.702     0.000     0.000
   2     -23.588   -23.588    47.176   -82.702    -0.000     0.000
   3     -23.588   -23.588    47.176   -82.702     0.000     0.000
   4     -23.588   -23.588    47.176    82.702     0.000     0.000
   5      22.221    22.221   -44.441    29.623     0.000    -0.000
   6      22.221    22.221   -44.441   -29.623     0.000    -0.000
```

For an error bar it is repeated in LAK, on a 7×5×5 mesh of k-points. Its settings, its last cycles and its gradients are:

```
ENCUT = 600
LASPH = True
EDIFF = 1.2e-06
ISMEAR = 0
SIGMA = 0.03
METAGGA = LAK
LEFG = True

       N       E                     dE             d eps       ncg     rms          rms(c)
DAV:   9     0.255835035354E+02    0.16649E-04   -0.12988E-06  1856   0.950E-02    0.364E-03
DAV:  10     0.255834997706E+02   -0.37649E-05   -0.19823E-06  1560   0.242E-02    0.261E-03
DAV:  11     0.255834998538E+02    0.83221E-07   -0.50231E-07  1440   0.181E-02
   1 F= 0.25583500E+02 E0= 0.25583500E+02  d E =-.186921E-17

Electric field gradients (V/A^2)
---------------------------------------------------------------------
 ion       V_xx      V_yy      V_zz      V_xy      V_xz      V_yz
---------------------------------------------------------------------
   1     -22.722   -22.722    45.444    78.558     0.000     0.000
   2     -22.722   -22.722    45.444   -78.558     0.000     0.000
   3     -22.722   -22.722    45.444   -78.558     0.000    -0.000
   4     -22.722   -22.722    45.444    78.558     0.000     0.000
   5      20.908    20.908   -41.816    28.001     0.000     0.000
   6      20.908    20.908   -41.816   -28.001    -0.000    -0.000
```

At O1, atom 1 of the table, the tensor's principal values are 47.18, 59.11 and -106.29 V/Å². As 1 V/Å² is 10²⁰ V/m², Vzz = -10.629×10²¹ V/m², and η = |4.718 − (5.911)|/10.629 = 0.11. Its coupling is C_Q = eQVzz/h = 0.02418 × (-25.6) × (-10.629) = 6.579 MHz. At Sn1 the Mössbauer line splits by (e|QVzz|/2)√(1 + η²/3) c/Eγ = (132×10⁻³¹ × 5.184×10²¹/2) × 1.082 × c/(23.87×10³) = 0.46 mm/s.

| Site | Atoms | Vzz (10²¹ V/m²) | η |
| --- | --- | --- | --- |
| O1 | 4 | -10.629 ± 0.501 | 0.11 ± 0.01 |
| Sn1 | 2 | +5.184 ± 0.293 | 0.71 ± <0.01 |

| Site | Nucleus | C_Q (MHz) | Lines with no applied or hyperfine field (MHz) |
| --- | --- | --- | --- |
| O1 | ¹⁷O | +6.58 ± 0.31 | 1.00, 1.97 |

| Site | Nucleus | Quadrupole splitting (mm/s) |
| --- | --- | --- |
| Sn1 | ¹¹⁹Sn | 0.46 ± 0.03 |

### Mössbauer parameters from our DFT code

A Mössbauer spectrum senses three things at a nucleus. The electrons' density there moves the centre of the lines, which is the isomer shift. An electric field gradient splits them through the nucleus's quadrupole moment, and a magnetic field splits them through its magnetic moment.

The VASP runs don't give the electrons' total density at a nucleus, so a second plane-wave program, our DFT code, was given the same cell and atomic positions for S2389 and SnO2. It was set to use r²SCAN and HSE06, a cutoff of 500 eV, Gaussian smearing and no spin–orbit coupling, with the atoms held still. Its PAW datasets are its own defaults, not VASP's. It was given no Hubbard U, since a value found for VASP doesn't carry over to it, so for S2389 the two programs also differ in that. Spins in S2389 were collinear and started from the same moments as in VASP's runs for the field gradients.

Our DFT code returns values at every nucleus. Those at Sn, which this study treats as a Mössbauer element, are listed below, rounded and with the atoms numbered as in VASP's tables. The column 'density' is the electrons' density at the nucleus in e/Å³. The column 'spin' is the density of spin-up minus spin-down electrons there, inner shells included, in the same unit, and 'moment' is the atom's spin moment in μB. The last six columns are the Cartesian components of the electric field gradient in 10²¹ V/m².

```
S2389, r²SCAN, 2×2×2 k-points, smearing of 0.03 eV
warnings on these values: gradients_without_spin_orbit, stability_check_not_made
atom site       density      spin  moment       xx       yy       zz       xy       xz       yz
  59 Sn1    1235428.728    0.2302   0.000    5.076    0.396   -5.472   -1.965    1.608   -1.686
  60 Sn2    1235428.250    0.3113   0.001    3.474   -3.696    0.222   -2.996    0.680    1.465

S2389, HSE06, 2×2×2 k-points, smearing of 0.03 eV
warnings on these values: gradients_without_spin_orbit, stability_check_not_made
atom site       density      spin  moment       xx       yy       zz       xy       xz       yz
  59 Sn1    1234317.708    0.1132   0.000    5.727    0.653   -6.380   -2.142    1.905   -1.970
  60 Sn2    1234317.089    0.1625   0.000    3.939   -4.095    0.156   -3.373    0.790    1.613
```

```
SnO2, r²SCAN, 6×4×4 k-points, smearing of 0.03 eV
warnings on these values: gradients_without_spin_orbit
atom site       density       xx       yy       zz       xy       xz       yz
   5 Sn1    1235435.656    2.227    2.227   -4.454    3.497    0.000    0.000
   6 Sn1    1235435.656    2.227    2.227   -4.454   -3.497    0.000    0.000

SnO2, HSE06, 6×4×4 k-points, smearing of 0.03 eV
warnings on these values: gradients_without_spin_orbit
atom site       density       xx       yy       zz       xy       xz       yz
   5 Sn1    1234324.279    2.564    2.564   -5.128    3.725    0.000    0.000
   6 Sn1    1234324.279    2.564    2.564   -5.128   -3.725    0.000    0.000
```

The warning gradients_without_spin_orbit means that spin–orbit coupling, which was left out, can change the field gradients at and near heavy atoms. The warning stability_check_not_made means that the run didn't test whether a lower electronic state lies close to the one that it found.

Where a site has several atoms, its value is their mean. Where r²SCAN gives a and HSE06 gives b, the result is (a + b)/2 ± |a − b|/2. That ± shows how much the choice of functional matters. It leaves out any error that both runs share, such as from the structure or from the atoms' vibrations.

The isomer shift between two sites of one isotope is δ = α Δρ, where Δρ is the difference between the electrons' densities at their nuclei. The factor α depends on how the nucleus's size changes when it is excited, and can have either sign. These runs don't give α, so no shift is stated in mm/s, and whether a spectrometer would resolve two sites is left open. The ratios between one element's differences in density are still those between its differences in isomer shift. A measured line also moves with the atoms' vibrations (the second-order Doppler shift), which isn't included.

Nearly all of the density at a nucleus comes from the innermost shells, which bonding hardly changes, and its total depends on the functional. So a difference is only taken within one functional, from a calculated site that serves as the element's zero. The zero for Sn is Sn1 of SnO2. There r²SCAN's total minus HSE06's is 1235435.656 − 1234324.279 = +1111.377 e/Å³.

| Phase | Site | Atoms | r²SCAN | HSE06 | Density difference Δρ (e/Å³) |
| --- | --- | --- | --- | --- | --- |
| S2389 | Sn1 | 1 | 1235428.728 − 1235435.656 = -6.928 | 1234317.708 − 1234324.279 = -6.571 | -6.75 ± 0.18 |
| S2389 | Sn2 | 1 | 1235428.250 − 1235435.656 = -7.406 | 1234317.089 − 1234324.279 = -7.190 | -7.30 ± 0.11 |
| SnO2 | Sn1 | 2 | 1235435.656 − 1235435.656 = +0.000 | 1234324.279 − 1234324.279 = +0.000 | 0 (by definition) |

Between S2389 and a competing phase, the two sites of Sn in the table that an isomer shift would separate least are Sn1 of S2389 and Sn1 of SnO2. Their difference is 1235428.728 − 1235435.656 = -6.928 e/Å³ in r²SCAN and 1234317.708 − 1234324.279 = -6.571 e/Å³ in HSE06, or -6.75 ± 0.18 e/Å³.

The field gradient sets the quadrupole splitting, and our DFT code's is a second program's value to set beside VASP's. Each atom's tensor above is diagonalised by itself, and the site's eigenvalues are named so that |Vzz| ≥ |Vyy| ≥ |Vxx|. The asymmetry is η = (Vxx − Vyy)/Vzz. The eigenvalues are in 10²¹ V/m².

| Phase | Site | Functional | Vxx | Vyy | Vzz | η |
| --- | --- | --- | --- | --- | --- | --- |
| S2389 | Sn1 | r²SCAN | -0.143 | -6.028 | +6.171 | (-0.143 − (-6.028))/6.171 = 0.954 |
| S2389 | Sn1 | HSE06 | +0.063 | +6.973 | -7.036 | (0.063 − 6.973)/(-7.036) = 0.982 |
| S2389 | Sn2 | r²SCAN | +0.690 | +4.566 | -5.256 | (0.690 − 4.566)/(-5.256) = 0.737 |
| S2389 | Sn2 | HSE06 | +0.679 | +5.175 | -5.854 | (0.679 − 5.175)/(-5.854) = 0.768 |
| SnO2 | Sn1 | r²SCAN | -1.270 | -4.454 | +5.724 | (-1.270 − (-4.454))/5.724 = 0.556 |
| SnO2 | Sn1 | HSE06 | -1.161 | -5.128 | +6.289 | (-1.161 − (-5.128))/6.289 = 0.631 |

At Sn1 of S2389 the two runs give Vzz opposite signs, so both values are kept in place of a mean. Taken together, the runs give these gradients.

| Phase | Site | Atoms | Vzz (10²¹ V/m²) | η |
| --- | --- | --- | --- | --- |
| S2389 | Sn1 | 1 | +6.17 (r²SCAN), -7.04 (HSE06) | 0.95 (r²SCAN), 0.98 (HSE06) |
| S2389 | Sn2 | 1 | -5.55 ± 0.30 | 0.75 ± 0.02 |
| SnO2 | Sn1 | 2 | +6.01 ± 0.28 | 0.59 ± 0.04 |

A spin density s at the nucleus makes the Fermi contact field B = (2/3) μ₀ μB s, which splits the lines magnetically while the spins are ordered. With SciPy's physical constants, 1 e/Å³ gives (2/3) × 1.25664×10⁻⁶ T m/A × 9.27401×10⁻²⁴ A m² × 10³⁰ m⁻³ = 7.769 T. No site here shows a moment of at least 0.5 μB on each atom in every run to give its field a direction, so only the size of s is used, and the field is written with no sign.

| Phase | Site | Atoms | Cell's starting spins | r²SCAN | HSE06 | Contact field (T) |
| --- | --- | --- | --- | --- | --- | --- |
| S2389 | Sn1 | 1 | parallel | 7.769 × 0.2302 = 1.79 | 7.769 × 0.1132 = 0.88 | 1.3 ± 0.5 |
| S2389 | Sn2 | 1 | parallel | 7.769 × 0.3113 = 2.42 | 7.769 × 0.1625 = 1.26 | 1.8 ± 0.6 |

This is only the contact part of the hyperfine field. A measured splitting also holds the orbital and dipolar parts, which aren't included here. There is no row for SnO2, which ran without spin.

### Pictures

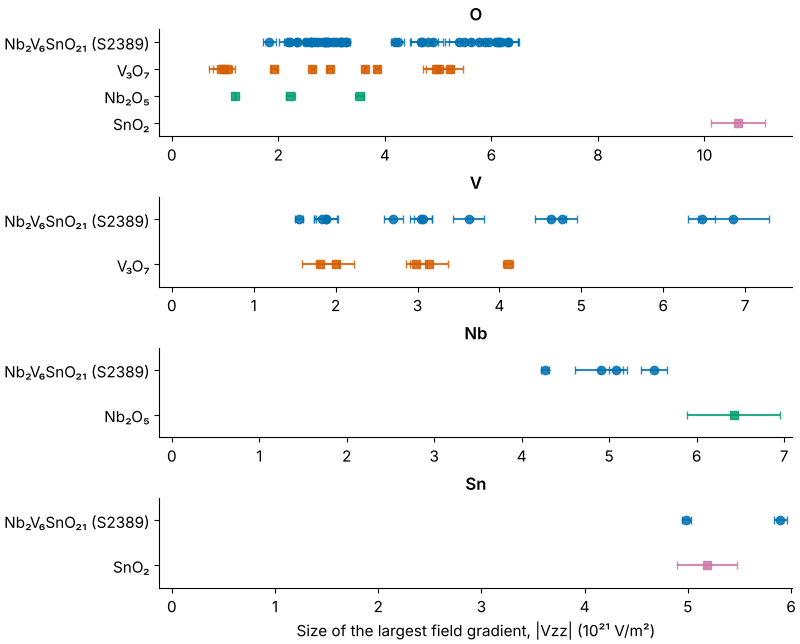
The size of the largest principal field gradient, |Vzz|, at each site of Nb2V6SnO21 (S2389), as circles, and of its competing phases, as squares, in VASP's r²SCAN+U. A bar is the change to LAK. Each element has its own scale.

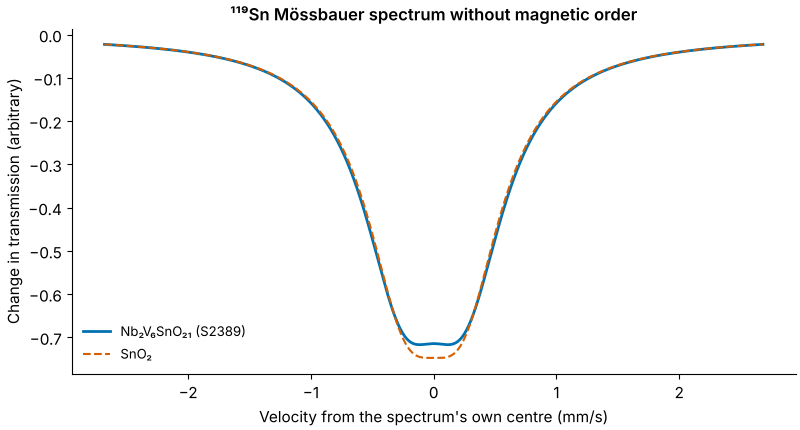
The ¹¹⁹Sn Mössbauer spectrum of a powder with no static magnetic field, from VASP's gradients in r²SCAN+U. Lines are drawn 0.8 mm/s wide. Isomer shifts aren't drawn, so every site is centred on zero.

Each is the whole time from the start to the converged result. Like runs can differ several times over from one machine to another.

```
Our DFT code, r²SCAN, densities at the nuclei, Nb2V6SnO21 (S2389), 60 atoms, 500 eV, 2×2×2 k-points: 1.8 min on 16 virtual CPU cores (Intel(R) Xeon(R) Processor)
Our DFT code, HSE06, densities at the nuclei, Nb2V6SnO21 (S2389), 60 atoms, 500 eV, 2×2×2 k-points: 107.0 min on 16 virtual CPU cores (Intel(R) Xeon(R) Processor @ 2.30GHz)
Our DFT code, r²SCAN, densities at the nuclei, SnO2, 6 atoms, 500 eV, 6×4×4 k-points: 0.07 min on 16 virtual CPU cores (Intel(R) Xeon(R) Processor @ 2.50GHz)
Our DFT code, HSE06, densities at the nuclei, SnO2, 6 atoms, 500 eV, 6×4×4 k-points: 0.28 min on 16 virtual CPU cores (Intel(R) Xeon(R) Processor @ 2.50GHz)
```

Further known sources of error: the PAW files or their frozen cores.

## Core-level photoemission of Nb2V6SnO21, polymorph S2389

A core electron's binding energy is the cost of taking it out, and has two parts. The first is the depth of its level in the ground state, which follows the electrostatic potential at the atom. The second is the energy that the other electrons gain as they screen the hole. The second's change between crystals can outweigh the first's, so both are calculated. What the hole adds to the depth is E(hole) − E(ground) + the level in that supercell + the images' correction, or in a metal less the Fermi level in place of that correction. Softer PAW files move the zero of all levels, so a supercell's level differs from that in the crystal's own cell.

The depths come from the crystal's own cell, in r²SCAN+U at a cutoff of 500 eV, on the structure that r²SCAN+rVV10 relaxed. They are repeated in LAK, a meta-GGA of another design, for an error bar. A level includes exchange and correlation, and feels the potential over its own shell, so its shifts differ from shell to shell, and from those of the electrostatic potential at the core. The holes are made one at a time in supercells, in the same functional at 450 eV with the atoms held, and with softer PAW files for the atoms that only screen. They are made on sites that are picked to differ in depth and in neighbours, and each other site takes the screening of the one that is most like it in both.

Every energy with a hole holds a constant of that atom's PAW file, so the sums below aren't binding energies, and only their differences between crystals or sites have meaning. Each crystal's energies are counted from its own valence top, or from its Fermi level if it has no gap. A spectrometer counts from the Fermi level, whose place in a gap depends on the sample, so a measurement would shift all of one insulator's lines together, and their spacings are the safer test. Spin–orbit partners, multiplets and satellites aren't calculated.

Polymorph S2389 has the space group P1 and 60 atoms in its cell.

Spins in S2389 are parallel (ferromagnetic), as relaxed, which need not be the lowest order; in V3O7 are parallel (ferromagnetic), as relaxed, which need not be the lowest order. U − J is 2.6 eV on V (set by HSE06's moment), in r²SCAN and LAK alike. The orbitals' filling isn't controlled, so a shell that can be filled in several ways need not be in the lowest, or in the same one in every run.

For reference, V3O7, Nb2O5 and SnO2 are relaxed in the same way and put through the same calculation. They made up the lowest mixture of competing phases at 0 K in the learned potential of the structure search. DFT may favour another mixture, so a sample that split could hold other phases, with other spectra.

### Nb2V6SnO21, polymorph S2389

Within 0.02 Å its space group is P1, and its cell of 60 atoms has these vectors in Å, which fix x, y and z: a₁ = (9.3539, 0.0061, -0.0024); a₂ = (3.5617, 8.9786, 0.0104); a₃ = (4.0121, -1.0025, 9.6551). Each atom's number in VASP's tables for this cell (a supercell has its own), its site and its fractional coordinates are:

(This output is printed above, under “Field gradients and hyperfine fields at the nuclei of Nb2V6SnO21, polymorph S2389”.)

(This table is printed above, under “Field gradients and hyperfine fields at the nuclei of Nb2V6SnO21, polymorph S2389”.)

The ground state in r²SCAN+U, on a 3×3×3 mesh, where the highest filled level is at 3.1799 and the lowest empty one at 4.4195 eV. Its core levels, by atom, are:

```
       N       E                     dE             d eps       ncg     rms          rms(c)
DAV:  54    -0.725790458753E+03    0.64978E-05   -0.29119E-05 14352   0.351E-02
   1 F= -.72579046E+03 E0= -.72579046E+03  d E =-.144043E-14  mag=     3.9999

the core state eigenenergies are
   1-  1s   -515.5843
   2-  1s   -515.4059
   3-  1s   -515.5841
   4-  1s   -515.3109
   5-  1s   -515.5531
   6-  1s   -515.4764
   7-  1s   -515.5329
   8-  1s   -515.5117
   9-  1s   -515.5502
  10-  1s   -515.3651
  11-  1s   -515.4978
  12-  1s   -515.3425
  13-  1s   -515.5372
  14-  1s   -515.6705
  15-  1s   -515.5613
  16-  1s   -515.2265
  17-  1s   -515.5790
  18-  1s   -515.4496
  19-  1s   -515.5720
  20-  1s   -515.5653
  21-  1s   -515.5822
  22-  1s   -515.3315
  23-  1s   -515.5306
  24-  1s   -515.2070
  25-  1s   -515.5688
  26-  1s   -515.3533
  27-  1s   -515.7967
  28-  1s   -515.6606
  29-  1s   -515.2299
  30-  1s   -515.2829
  31-  1s   -515.1943
  32-  1s   -514.9652
  33-  1s   -515.2088
  34-  1s   -514.9494
  35-  1s   -515.2020
  36-  1s   -515.2040
  37-  1s   -515.3798
  38-  1s   -515.4184
  39-  1s   -515.4091
  40-  1s   -515.2162
  41-  1s   -515.8095
  42-  1s   -515.6380
  43-  1s  -5404.9826  2s   -611.3462  2p   -512.4916
  44-  1s  -5404.7886  2s   -611.1436  2p   -512.2896
  45-  1s  -5404.9101  2s   -611.2567  2p   -512.4035
  46-  1s  -5404.7488  2s   -611.0997  2p   -512.2459
  47-  1s  -5404.9267  2s   -611.2776  2p   -512.4241
  48-  1s  -5404.7669  2s   -611.1079  2p   -512.2551
  49-  1s  -5404.9947  2s   -611.3587  2p   -512.5042
  50-  1s  -5402.6569  2s   -608.4679  2p   -509.6504
  51-  1s  -5402.6616  2s   -608.4599  2p   -509.6434
  52-  1s  -5404.7001  2s   -611.0243  2p   -512.1729
  53-  1s  -5404.6804  2s   -611.0057  2p   -512.1542
  54-  1s  -5404.6925  2s   -611.0484  2p   -512.1943
  55-  1s -18894.4610  2s  -2659.4158  2p  -2379.4866  3s   -449.4137  3p   -356.6291
       3d   -204.7014
  56-  1s -18894.3966  2s  -2659.3554  2p  -2379.4256  3s   -449.3602  3p   -356.5757
       3d   -204.6478
  57-  1s -18893.2372  2s  -2658.1239  2p  -2378.1950  3s   -448.2104  3p   -355.4252
       3d   -203.4869
  58-  1s -18893.1444  2s  -2658.0361  2p  -2378.1066  3s   -448.1291  3p   -355.3440
       3d   -203.4055
  59-  1s -29117.4493  2s  -4414.0379  2p  -3967.8469  3s   -856.3299  3p   -709.3049
       3d   -483.0222  4s   -133.7453  4p    -88.8436
  60-  1s -29117.5095  2s  -4414.0972  2p  -3967.9063  3s   -856.3884  3p   -709.3633
       3d   -483.0807  4s   -133.8021  4p    -88.9001
```

The ground state in LAK+U, on a 3×3×3 mesh, where the highest filled level is at 3.2197 and the lowest empty one at 4.6320 eV. Its core levels, by atom, are:

```
       N       E                     dE             d eps       ncg     rms          rms(c)
DAV:  44    -0.253851491911E+03    0.10780E-04   -0.84827E-05 15632   0.520E-02
   1 F= -.25385149E+03 E0= -.25385149E+03  d E =-.117579E-12  mag=     4.0000

the core state eigenenergies are
   1-  1s   -516.1666
   2-  1s   -515.9777
   3-  1s   -516.1711
   4-  1s   -515.8825
   5-  1s   -516.1266
   6-  1s   -516.0542
   7-  1s   -516.1023
   8-  1s   -516.0885
   9-  1s   -516.1400
  10-  1s   -515.9206
  11-  1s   -516.0741
  12-  1s   -515.9114
  13-  1s   -516.1327
  14-  1s   -516.2534
  15-  1s   -516.1452
  16-  1s   -515.7971
  17-  1s   -516.1593
  18-  1s   -516.0150
  19-  1s   -516.1411
  20-  1s   -516.1495
  21-  1s   -516.1529
  22-  1s   -515.9129
  23-  1s   -516.1071
  24-  1s   -515.7790
  25-  1s   -516.1557
  26-  1s   -515.9017
  27-  1s   -516.3921
  28-  1s   -516.2459
  29-  1s   -515.7946
  30-  1s   -515.8481
  31-  1s   -515.7544
  32-  1s   -515.5491
  33-  1s   -515.7679
  34-  1s   -515.5114
  35-  1s   -515.7597
  36-  1s   -515.7593
  37-  1s   -515.9403
  38-  1s   -515.9826
  39-  1s   -515.9706
  40-  1s   -515.7919
  41-  1s   -516.4011
  42-  1s   -516.2266
  43-  1s  -5413.7656  2s   -615.4159  2p   -516.9975
  44-  1s  -5413.5666  2s   -615.2093  2p   -516.7913
  45-  1s  -5413.6985  2s   -615.3333  2p   -516.9160
  46-  1s  -5413.5186  2s   -615.1571  2p   -516.7391
  47-  1s  -5413.7130  2s   -615.3514  2p   -516.9339
  48-  1s  -5413.5482  2s   -615.1771  2p   -516.7601
  49-  1s  -5413.7756  2s   -615.4267  2p   -517.0083
  50-  1s  -5411.1778  2s   -612.3321  2p   -513.9248
  51-  1s  -5411.1953  2s   -612.3395  2p   -513.9327
  52-  1s  -5413.4937  2s   -615.1065  2p   -516.6908
  53-  1s  -5413.4736  2s   -615.0871  2p   -516.6714
  54-  1s  -5413.4725  2s   -615.1163  2p   -516.6983
  55-  1s -18913.0356  2s  -2669.4010  2p  -2390.4681  3s   -453.9255  3p   -360.9931
       3d   -208.7930
  56-  1s -18912.9661  2s  -2669.3359  2p  -2390.4024  3s   -453.8686  3p   -360.9362
       3d   -208.7359
  57-  1s -18911.6654  2s  -2667.9777  2p  -2389.0411  3s   -452.5980  3p   -359.6646
       3d   -207.4539
  58-  1s -18911.5624  2s  -2667.8797  2p  -2388.9425  3s   -452.5073  3p   -359.5740
       3d   -207.3632
  59-  1s -29139.4309  2s  -4426.1547  2p  -3980.9959  3s   -860.9480  3p   -714.0095
       3d   -488.2174  4s   -135.7470  4p    -90.7314
  60-  1s -29139.4917  2s  -4426.2142  2p  -3981.0555  3s   -861.0059  3p   -714.0674
       3d   -488.2755  4s   -135.8019  4p    -90.7859
```

A level's depth is the highest filled level less its own energy:

| Site | Shell | Depth in r²SCAN (eV) | Depth in LAK (eV) |
| --- | --- | --- | --- |
| O1 | 1s | 518.764 | 519.386 |
| O2 | 1s | 518.586 | 519.197 |
| O3 | 1s | 518.764 | 519.391 |
| O4 | 1s | 518.491 | 519.102 |
| O5 | 1s | 518.733 | 519.346 |
| O6 | 1s | 518.656 | 519.274 |
| O7 | 1s | 518.713 | 519.322 |
| O8 | 1s | 518.692 | 519.308 |
| O9 | 1s | 518.730 | 519.360 |
| O10 | 1s | 518.545 | 519.140 |
| O11 | 1s | 518.678 | 519.294 |
| O12 | 1s | 518.522 | 519.131 |
| O13 | 1s | 518.717 | 519.352 |
| O14 | 1s | 518.850 | 519.473 |
| O15 | 1s | 518.741 | 519.365 |
| O16 | 1s | 518.406 | 519.017 |
| O17 | 1s | 518.759 | 519.379 |
| O18 | 1s | 518.630 | 519.235 |
| O19 | 1s | 518.752 | 519.361 |
| O20 | 1s | 518.745 | 519.369 |
| O21 | 1s | 518.762 | 519.373 |
| O22 | 1s | 518.511 | 519.133 |
| O23 | 1s | 518.711 | 519.327 |
| O24 | 1s | 518.387 | 518.999 |
| O25 | 1s | 518.749 | 519.375 |
| O26 | 1s | 518.533 | 519.121 |
| O27 | 1s | 518.977 | 519.612 |
| O28 | 1s | 518.841 | 519.466 |
| O29 | 1s | 518.410 | 519.014 |
| O30 | 1s | 518.463 | 519.068 |
| O31 | 1s | 518.374 | 518.974 |
| O32 | 1s | 518.145 | 518.769 |
| O33 | 1s | 518.389 | 518.988 |
| O34 | 1s | 518.129 | 518.731 |
| O35 | 1s | 518.382 | 518.979 |
| O36 | 1s | 518.384 | 518.979 |
| O37 | 1s | 518.560 | 519.160 |
| O38 | 1s | 518.598 | 519.202 |
| O39 | 1s | 518.589 | 519.190 |
| O40 | 1s | 518.396 | 519.012 |
| O41 | 1s | 518.989 | 519.621 |
| O42 | 1s | 518.818 | 519.446 |
| V1 | 2p | 515.671 | 520.217 |
| V2 | 2p | 515.469 | 520.011 |
| V3 | 2p | 515.583 | 520.136 |
| V4 | 2p | 515.426 | 519.959 |
| V5 | 2p | 515.604 | 520.154 |
| V6 | 2p | 515.435 | 519.980 |
| V7 | 2p | 515.684 | 520.228 |
| V8 | 2p | 512.830 | 517.144 |
| V9 | 2p | 512.823 | 517.152 |
| V10 | 2p | 515.353 | 519.910 |
| V11 | 2p | 515.334 | 519.891 |
| V12 | 2p | 515.374 | 519.918 |
| Nb1 | 3d | 207.881 | 212.013 |
| Nb2 | 3d | 207.828 | 211.956 |
| Nb3 | 3d | 206.667 | 210.674 |
| Nb4 | 3d | 206.585 | 210.583 |
| Sn1 | 3d | 486.202 | 491.437 |
| Sn2 | 3d | 486.261 | 491.495 |

Its holes are made in a supercell of 60 atoms, in which a hole's images lie at least 9.4 Å away. The electron leaves the cell, whose charge a uniform background cancels.

The run for its permittivity gave no value, so the images aren't corrected for, and only its lines' spacings can be set against another crystal's.

A hole in O6's 1s shell, on a 3×3×2 mesh, with a net moment of 4 μB before it. The net moment is held, since making a hole flips no spin. The settings with the hole are below, and then the last cycles without it and with it.

```
ENCUT = 450
LREAL = Auto
NBANDS = 241
ISMEAR = 0
SIGMA = 0.03
ISPIN = 2
LDAU = True
LDAUL = -1 -1 2 -1 -1
LDAUU = 0.0 0.0 2.6 0.0 0.0
METAGGA = R2SCAN
ICORELEVEL = 2
CLNT = 1
CLN = 1
CLL = 0
CLZ = 1
NELECT = 460.0
NUPDOWN = 4

       N       E                     dE             d eps       ncg     rms          rms(c)
DAV:  58    -0.716840763487E+03    0.11394E-03   -0.12239E-04  5994   0.411E-02    0.162E-01
DAV:  59    -0.716840709349E+03    0.54137E-04   -0.88347E-05  5940   0.528E-02
   1 F= -.71684071E+03 E0= -.71684071E+03  d E =-.523743E-64  mag=     3.9998
the core state eigenenergies are
   1-  1s   -516.7135

       N       E                     dE             d eps       ncg     rms          rms(c)
DAV:  30    -0.846097506043E+03   -0.12594E-03   -0.71192E-04  5940   0.701E-02    0.814E-02
DAV:  31    -0.846097558391E+03   -0.52348E-04   -0.36065E-04  5940   0.669E-02
   1 F= -.84609756E+03 E0= -.84609756E+03  d E =-.424073E-22  mag=     4.0000
```

VASP's list of core levels for the supercell without the hole has it at -516.7135 eV. So the hole adds (-846.098) − (-716.841) + (-516.713) + 0.000 = -645.970 eV to the level's depth.

A hole in O41's 1s shell, on a 3×3×2 mesh, with a net moment of 4 μB before it. The net moment is held, since making a hole flips no spin. The settings with the hole are below, and then the last cycles without it and with it.

```
ENCUT = 450
LREAL = Auto
NBANDS = 241
ISMEAR = 0
SIGMA = 0.03
ISPIN = 2
LDAU = True
LDAUL = -1 -1 2 -1 -1
LDAUU = 0.0 0.0 2.6 0.0 0.0
METAGGA = R2SCAN
ICORELEVEL = 2
CLNT = 1
CLN = 1
CLL = 0
CLZ = 1
NELECT = 460.0
NUPDOWN = 4

       N       E                     dE             d eps       ncg     rms          rms(c)
DAV:  43    -0.716832232522E+03   -0.12621E-03   -0.88204E-04  7506   0.763E-02    0.977E-02
DAV:  44    -0.716832278991E+03   -0.46469E-04   -0.35984E-04  5976   0.621E-02
   1 F= -.71683228E+03 E0= -.71683228E+03  d E =-.163652E-14  mag=     3.9999
the core state eigenenergies are
   1-  1s   -517.0315

       N       E                     dE             d eps       ncg     rms          rms(c)
DAV:  21    -0.845689908802E+03   -0.14823E-03   -0.11981E-03  8073   0.109E-01    0.744E-02
DAV:  22    -0.845689966150E+03   -0.57347E-04   -0.53608E-04  5958   0.807E-02
   1 F= -.84568997E+03 E0= -.84568997E+03  d E =-.307855E-15  mag=     4.0000
```

VASP's list of core levels for the supercell without the hole has it at -517.0315 eV. So the hole adds (-845.690) − (-716.832) + (-517.032) + 0.000 = -645.889 eV to the level's depth.

A hole in V4's 2p shell, on a 3×3×2 mesh, with a net moment of 4 μB before it. The net moment is held, since making a hole flips no spin. The hole pulls an empty level down to the valence top or below it, and the gap, which is negative if an empty level of one spin lies under a filled one of the other, goes from 1.21 to 0.06 eV. Electrons flow into that level, and the charge may spread. The settings with the hole are below, and then the last cycles without it and with it.

```
ENCUT = 450
LREAL = Auto
NBANDS = 241
ISMEAR = 0
SIGMA = 0.03
ISPIN = 2
LDAU = True
LDAUL = -1 2 2 -1 -1
LDAUU = 0.0 2.6 2.6 0.0 0.0
METAGGA = R2SCAN
ICORELEVEL = 2
CLNT = 2
CLN = 2
CLL = 1
CLZ = 1
NELECT = 460.0
NUPDOWN = 4

       N       E                     dE             d eps       ncg     rms          rms(c)
DAV:  35    -0.716859359597E+03   -0.36312E-03   -0.19542E-03 15656   0.186E-01    0.111E-01
DAV:  36    -0.716859316599E+03    0.42998E-04   -0.35947E-04  5920   0.855E-02
   1 F= -.71685932E+03 E0= -.71685932E+03  d E =-.429606E-14  mag=     4.0007
the core state eigenenergies are
  43-  1s  -5405.8060  2s   -612.1783  2p   -513.3214

       N       E                     dE             d eps       ncg     rms          rms(c)
DAV:  53    -0.100455124709E+04    0.48551E-03   -0.14775E-03 15280   0.222E-01    0.128E+00
DAV:  54    -0.100455130472E+04   -0.57638E-04   -0.23164E-04  6568   0.101E-01
   1 F= -.10045513E+04 E0= -.10045507E+04  d E =-.116735E-02  mag=     4.0000
```

VASP's list of core levels for the supercell without the hole has it at -513.3214 eV. So the hole adds (-1004.551) − (-716.859) + (-513.321) + 0.000 = -801.013 eV to the level's depth.

A hole in V9's 2p shell, on a 3×3×2 mesh, with a net moment of 4 μB before it. The atom's own moment goes from 1.23 to 2.16 μB. The net moment is held, since making a hole flips no spin. The hole pulls an empty level down to the valence top or below it, and the gap, which is negative if an empty level of one spin lies under a filled one of the other, goes from 1.21 to 0.00 eV. Electrons flow into that level, and the charge may spread. The settings with the hole are below, and then the last cycles without it and with it.

```
ENCUT = 450
LREAL = Auto
NBANDS = 241
ISMEAR = 0
SIGMA = 0.1
ISPIN = 2
LDAU = True
LDAUL = -1 2 2 -1 -1
LDAUU = 0.0 2.6 2.6 0.0 0.0
METAGGA = R2SCAN
ICORELEVEL = 2
CLNT = 2
CLN = 2
CLL = 1
CLZ = 1
NELECT = 460.0
NUPDOWN = 4

       N       E                     dE             d eps       ncg     rms          rms(c)
DAV:  35    -0.716860543926E+03   -0.74668E-04   -0.92775E-04  6472   0.132E-01    0.103E-01
DAV:  36    -0.716860537032E+03    0.68935E-05   -0.39894E-04  5992   0.149E-01
   1 F= -.71686054E+03 E0= -.71686054E+03  d E =-.415623E-16  mag=     4.0003
the core state eigenenergies are
  43-  1s  -5403.7217  2s   -609.5471  2p   -510.7271

       N       E                     dE             d eps       ncg     rms          rms(c)
DAV:  41    -0.100692579474E+04   -0.24716E-03   -0.64222E-04  9344   0.100E-01    0.516E-02
DAV:  42    -0.100692580651E+04   -0.11764E-04   -0.94322E-05  5928   0.822E-02
   1 F= -.10069258E+04 E0= -.10068997E+04  d E =-.522747E-01  mag=     4.0000
```

VASP's list of core levels for the supercell without the hole has it at -510.7271 eV. So the hole adds (-1006.900) − (-716.861) + (-510.727) + 0.000 = -800.766 eV to the level's depth.

A hole in Nb2's 3d shell, on a 3×3×2 mesh, with a net moment of 4 μB before it. The net moment is held, since making a hole flips no spin. The settings with the hole are below, and then the last cycles without it and with it.

```
ENCUT = 450
LREAL = Auto
NBANDS = 242
ISMEAR = 0
SIGMA = 0.03
ISPIN = 2
LDAU = True
LDAUL = -1 2 -1 -1 -1
LDAUU = 0.0 2.6 0.0 0.0 0.0
NELECT = 462.0
METAGGA = R2SCAN
ICORELEVEL = 2
CLNT = 3
CLN = 3
CLL = 2
CLZ = 1
NUPDOWN = 4

       N       E                     dE             d eps       ncg     rms          rms(c)
DAV:  33    -0.718986709464E+03   -0.63403E-04   -0.52825E-04  5920   0.782E-02    0.497E-02
DAV:  34    -0.718986703398E+03    0.60656E-05   -0.30132E-04  5920   0.808E-02
   1 F= -.71898670E+03 E0= -.71898670E+03  d E =-.349931E-13  mag=     4.0000
the core state eigenenergies are
  55-  1s -18895.3595  2s  -2660.3181  2p  -2380.3882  3s   -450.3251  3p   -357.5405
       3d   -205.6125

       N       E                     dE             d eps       ncg     rms          rms(c)
DAV:  38    -0.920868019366E+03   -0.52200E-04   -0.68976E-04  7288   0.107E-01    0.108E-01
DAV:  39    -0.920868072768E+03   -0.53402E-04   -0.48176E-04  6112   0.939E-02
   1 F= -.92086807E+03 E0= -.92086807E+03  d E =-.614982E-05  mag=     4.0000
```

VASP's list of core levels for the supercell without the hole has it at -205.6125 eV. So the hole adds (-920.868) − (-718.987) + (-205.613) + 0.000 = -407.494 eV to the level's depth.

A hole in Nb4's 3d shell, on a 3×3×2 mesh, with a net moment of 4 μB before it. The net moment is held, since making a hole flips no spin. The settings with the hole are below, and then the last cycles without it and with it.

```
ENCUT = 450
LREAL = Auto
NBANDS = 242
ISMEAR = 0
SIGMA = 0.03
ISPIN = 2
LDAU = True
LDAUL = -1 2 -1 -1 -1
LDAUU = 0.0 2.6 0.0 0.0 0.0
NELECT = 462.0
METAGGA = R2SCAN
ICORELEVEL = 2
CLNT = 3
CLN = 3
CLL = 2
CLZ = 1
NUPDOWN = 4

       N       E                     dE             d eps       ncg     rms          rms(c)
DAV:  34    -0.718977162664E+03   -0.11954E-03   -0.43465E-04  6400   0.723E-02    0.841E-02
DAV:  35    -0.718977131795E+03    0.30869E-04   -0.20765E-04  5920   0.562E-02
   1 F= -.71897713E+03 E0= -.71897713E+03  d E =-.339504E-63  mag=     4.0000
the core state eigenenergies are
  55-  1s -18894.1098  2s  -2659.0013  2p  -2379.0717  3s   -449.0967  3p   -356.3116
       3d   -204.3730

       N       E                     dE             d eps       ncg     rms          rms(c)
DAV:  43    -0.921640716104E+03   -0.12333E-03   -0.11162E-03 11336   0.130E-01    0.165E-01
DAV:  44    -0.921640722879E+03   -0.67747E-05   -0.30013E-04  6328   0.919E-02
   1 F= -.92164072E+03 E0= -.92164072E+03  d E =-.379277E-17  mag=     4.0000
```

VASP's list of core levels for the supercell without the hole has it at -204.3730 eV. So the hole adds (-921.641) − (-718.977) + (-204.373) + 0.000 = -407.037 eV to the level's depth.

A hole in Sn1's 3d shell, on a 3×3×2 mesh, with a net moment of 4 μB before it. The net moment is held, since making a hole flips no spin. The settings with the hole are below, and then the last cycles without it and with it.

```
ENCUT = 450
LREAL = Auto
NBANDS = 246
ISMEAR = 0
SIGMA = 0.03
ISPIN = 2
LDAU = True
LDAUL = -1 2 -1 -1 -1
LDAUU = 0.0 2.6 0.0 0.0 0.0
NELECT = 470.0
METAGGA = R2SCAN
ICORELEVEL = 2
CLNT = 4
CLN = 3
CLL = 2
CLZ = 1
NUPDOWN = 4

       N       E                     dE             d eps       ncg     rms          rms(c)
DAV:  38    -0.716773500828E+03   -0.80250E-04   -0.64370E-04  5832   0.107E-01    0.515E-02
DAV:  39    -0.716773553084E+03   -0.52256E-04   -0.43739E-04  5776   0.928E-02
   1 F= -.71677355E+03 E0= -.71677355E+03  d E =-.255192E-59  mag=     4.0003
the core state eigenenergies are
  59-  1s -29118.5525  2s  -4415.1418  2p  -3968.9506  3s   -857.4353  3p   -710.4102
       3d   -484.1275  4s   -134.8531  4p    -89.9516

       N       E                     dE             d eps       ncg     rms          rms(c)
DAV:  25    -0.966389704538E+03   -0.18609E-03   -0.18174E-03  8552   0.104E-01    0.425E-02
DAV:  26    -0.966389689073E+03    0.15465E-04   -0.48731E-04  6448   0.107E-01
   1 F= -.96638969E+03 E0= -.96638969E+03  d E =-.135759E-16  mag=     4.0000
```

VASP's list of core levels for the supercell without the hole has it at -484.1275 eV. So the hole adds (-966.390) − (-716.774) + (-484.127) + 0.000 = -733.744 eV to the level's depth.

| Site | Depth (eV) | Hole taken from | What it adds (eV) | Sum (eV) |
| --- | --- | --- | --- | --- |
| O1 | 518.764 | O6 | -645.970 | -127.206 |
| O2 | 518.586 | O6 | -645.970 | -127.385 |
| O3 | 518.764 | O6 | -645.970 | -127.206 |
| O4 | 518.491 | O6 | -645.970 | -127.480 |
| O5 | 518.733 | O6 | -645.970 | -127.237 |
| O6 | 518.656 | O6 | -645.970 | -127.314 |
| O7 | 518.713 | O6 | -645.970 | -127.258 |
| O8 | 518.692 | O6 | -645.970 | -127.279 |
| O9 | 518.730 | O6 | -645.970 | -127.240 |
| O10 | 518.545 | O41 | -645.889 | -127.344 |
| O11 | 518.678 | O6 | -645.970 | -127.293 |
| O12 | 518.522 | O6 | -645.970 | -127.448 |
| O13 | 518.717 | O41 | -645.889 | -127.172 |
| O14 | 518.850 | O6 | -645.970 | -127.120 |
| O15 | 518.741 | O6 | -645.970 | -127.229 |
| O16 | 518.406 | O6 | -645.970 | -127.564 |
| O17 | 518.759 | O6 | -645.970 | -127.211 |
| O18 | 518.630 | O6 | -645.970 | -127.341 |
| O19 | 518.752 | O6 | -645.970 | -127.218 |
| O20 | 518.745 | O6 | -645.970 | -127.225 |
| O21 | 518.762 | O6 | -645.970 | -127.208 |
| O22 | 518.511 | O6 | -645.970 | -127.459 |
| O23 | 518.711 | O6 | -645.970 | -127.260 |
| O24 | 518.387 | O6 | -645.970 | -127.583 |
| O25 | 518.749 | O6 | -645.970 | -127.222 |
| O26 | 518.533 | O41 | -645.889 | -127.356 |
| O27 | 518.977 | O41 | -645.889 | -126.913 |
| O28 | 518.841 | O6 | -645.970 | -127.130 |
| O29 | 518.410 | O41 | -645.889 | -127.479 |
| O30 | 518.463 | O41 | -645.889 | -127.426 |
| O31 | 518.374 | O41 | -645.889 | -127.515 |
| O32 | 518.145 | O6 | -645.970 | -127.825 |
| O33 | 518.389 | O41 | -645.889 | -127.500 |
| O34 | 518.129 | O6 | -645.970 | -127.841 |
| O35 | 518.382 | O41 | -645.889 | -127.507 |
| O36 | 518.384 | O41 | -645.889 | -127.505 |
| O37 | 518.560 | O41 | -645.889 | -127.329 |
| O38 | 518.598 | O6 | -645.970 | -127.372 |
| O39 | 518.589 | O41 | -645.889 | -127.300 |
| O40 | 518.396 | O6 | -645.970 | -127.574 |
| O41 | 518.989 | O41 | -645.889 | -126.900 |
| O42 | 518.818 | O41 | -645.889 | -127.071 |
| V1 | 515.671 | V4 | -801.013 | -285.341 |
| V2 | 515.469 | V4 | -801.013 | -285.543 |
| V3 | 515.583 | V4 | -801.013 | -285.429 |
| V4 | 515.426 | V4 | -801.013 | -285.587 |
| V5 | 515.604 | V4 | -801.013 | -285.409 |
| V6 | 515.435 | V4 | -801.013 | -285.578 |
| V7 | 515.684 | V4 | -801.013 | -285.329 |
| V8 | 512.830 | V9 | -800.766 | -287.936 |
| V9 | 512.823 | V9 | -800.766 | -287.943 |
| V10 | 515.353 | V4 | -801.013 | -285.660 |
| V11 | 515.334 | V4 | -801.013 | -285.679 |
| V12 | 515.374 | V4 | -801.013 | -285.639 |
| Nb1 | 207.881 | Nb2 | -407.494 | -199.613 |
| Nb2 | 207.828 | Nb2 | -407.494 | -199.666 |
| Nb3 | 206.667 | Nb4 | -407.037 | -200.370 |
| Nb4 | 206.585 | Nb4 | -407.037 | -200.451 |
| Sn1 | 486.202 | Sn1 | -733.744 | -247.542 |
| Sn2 | 486.261 | Sn1 | -733.744 | -247.483 |

### V3O7, a competing phase

Within 0.02 Å its space group is C2/c, and its cell of 60 atoms has these vectors in Å, which fix x, y and z: a₁ = (0.0000, -3.6484, 0.0000); a₂ = (-10.9185, 1.8242, 0.0772); a₃ = (1.9142, 0.0000, -18.0414). Each atom's number in VASP's tables for this cell (a supercell has its own), its site and its fractional coordinates are:

(This output is printed above, under “Field gradients and hyperfine fields at the nuclei of Nb2V6SnO21, polymorph S2389”.)

(This table is printed above, under “Field gradients and hyperfine fields at the nuclei of Nb2V6SnO21, polymorph S2389”.)

The ground state in r²SCAN+U, on a 7×2×2 mesh, where the highest filled level is at 3.1243 and the lowest empty one at 4.5445 eV. Its core levels, by atom, are:

```
       N       E                     dE             d eps       ncg     rms          rms(c)
DAV:  38    -0.655593035917E+03   -0.32897E-05   -0.36792E-05 15640   0.624E-02
   1 F= -.65559304E+03 E0= -.65559304E+03  d E =-.364753E-17  mag=     6.0000

the core state eigenenergies are
   1-  1s   -514.7201
   2-  1s   -514.8500
   3-  1s   -515.1327
   4-  1s   -515.0660
   5-  1s   -515.1400
   6-  1s   -515.1341
   7-  1s   -515.0659
   8-  1s   -515.1343
   9-  1s   -515.3339
  10-  1s   -515.1401
  11-  1s   -514.8287
  12-  1s   -514.6674
  13-  1s   -515.1328
  14-  1s   -514.7201
  15-  1s   -514.7202
  16-  1s   -515.3836
  17-  1s   -515.3845
  18-  1s   -514.6676
  19-  1s   -515.3339
  20-  1s   -515.1327
  21-  1s   -514.8286
  22-  1s   -514.8501
  23-  1s   -514.5724
  24-  1s   -514.8504
  25-  1s   -515.1342
  26-  1s   -515.0661
  27-  1s   -515.1402
  28-  1s   -515.1343
  29-  1s   -515.3343
  30-  1s   -515.3845
  31-  1s   -514.5724
  32-  1s   -515.1329
  33-  1s   -515.0659
  34-  1s   -514.6674
  35-  1s   -514.5726
  36-  1s   -514.7201
  37-  1s   -514.5726
  38-  1s   -514.6677
  39-  1s   -514.8504
  40-  1s   -515.3837
  41-  1s   -515.1400
  42-  1s   -515.3343
  43-  1s  -5404.4545  2s   -610.7692  2p   -511.9201
  44-  1s  -5404.4545  2s   -610.7692  2p   -511.9201
  45-  1s  -5403.3172  2s   -609.4063  2p   -510.5702
  46-  1s  -5404.4545  2s   -610.7693  2p   -511.9202
  47-  1s  -5404.7476  2s   -611.0913  2p   -512.2386
  48-  1s  -5404.7476  2s   -611.0912  2p   -512.2386
  49-  1s  -5403.5797  2s   -609.6617  2p   -510.8269
  50-  1s  -5404.5404  2s   -610.8286  2p   -511.9803
  51-  1s  -5403.3173  2s   -609.4064  2p   -510.5703
  52-  1s  -5404.7475  2s   -611.0911  2p   -512.2385
  53-  1s  -5404.5404  2s   -610.8286  2p   -511.9803
  54-  1s  -5404.4545  2s   -610.7692  2p   -511.9201
  55-  1s  -5404.7475  2s   -611.0912  2p   -512.2385
  56-  1s  -5403.3170  2s   -609.4061  2p   -510.5699
  57-  1s  -5403.3170  2s   -609.4061  2p   -510.5700
  58-  1s  -5404.5402  2s   -610.8284  2p   -511.9801
  59-  1s  -5403.5797  2s   -609.6618  2p   -510.8269
  60-  1s  -5404.5403  2s   -610.8285  2p   -511.9802
```

The ground state in LAK+U, on a 7×2×2 mesh, where the highest filled level is at 3.1595 and the lowest empty one at 4.7959 eV. Its core levels, by atom, are:

```
       N       E                     dE             d eps       ncg     rms          rms(c)
DAV:  33    -0.370793709090E+03   -0.11166E-04   -0.79042E-06 15360   0.263E-02
   1 F= -.37079371E+03 E0= -.37079371E+03  d E =-.297416E-34  mag=     6.0000

the core state eigenenergies are
   1-  1s   -515.2458
   2-  1s   -515.3997
   3-  1s   -515.6578
   4-  1s   -515.5589
   5-  1s   -515.6769
   6-  1s   -515.6664
   7-  1s   -515.5588
   8-  1s   -515.6674
   9-  1s   -515.8894
  10-  1s   -515.6769
  11-  1s   -515.3558
  12-  1s   -515.1804
  13-  1s   -515.6563
  14-  1s   -515.2458
  15-  1s   -515.2439
  16-  1s   -515.9708
  17-  1s   -515.9717
  18-  1s   -515.1787
  19-  1s   -515.8901
  20-  1s   -515.6562
  21-  1s   -515.3557
  22-  1s   -515.4012
  23-  1s   -515.0808
  24-  1s   -515.4001
  25-  1s   -515.6673
  26-  1s   -515.5614
  27-  1s   -515.6772
  28-  1s   -515.6665
  29-  1s   -515.8905
  30-  1s   -515.9747
  31-  1s   -515.0808
  32-  1s   -515.6580
  33-  1s   -515.5612
  34-  1s   -515.1785
  35-  1s   -515.0811
  36-  1s   -515.2439
  37-  1s   -515.0811
  38-  1s   -515.1807
  39-  1s   -515.4014
  40-  1s   -515.9739
  41-  1s   -515.6769
  42-  1s   -515.8898
  43-  1s  -5413.2385  2s   -614.8320  2p   -516.4197
  44-  1s  -5413.2385  2s   -614.8320  2p   -516.4197
  45-  1s  -5412.0022  2s   -613.4135  2p   -514.9995
  46-  1s  -5413.2385  2s   -614.8321  2p   -516.4197
  47-  1s  -5413.5352  2s   -615.1592  2p   -516.7433
  48-  1s  -5413.5349  2s   -615.1589  2p   -516.7430
  49-  1s  -5412.2745  2s   -613.6783  2p   -515.2657
  50-  1s  -5413.3297  2s   -614.8965  2p   -516.4844
  51-  1s  -5412.0014  2s   -613.4127  2p   -514.9988
  52-  1s  -5413.5348  2s   -615.1588  2p   -516.7429
  53-  1s  -5413.3298  2s   -614.8965  2p   -516.4845
  54-  1s  -5413.2384  2s   -614.8320  2p   -516.4197
  55-  1s  -5413.5351  2s   -615.1591  2p   -516.7432
  56-  1s  -5412.0020  2s   -613.4132  2p   -514.9993
  57-  1s  -5412.0011  2s   -613.4124  2p   -514.9984
  58-  1s  -5413.3296  2s   -614.8963  2p   -516.4843
  59-  1s  -5412.2746  2s   -613.6784  2p   -515.2657
  60-  1s  -5413.3296  2s   -614.8964  2p   -516.4843
```

A level's depth is the highest filled level less its own energy:

| Site | Shell | Depth in r²SCAN (eV) | Depth in LAK (eV) |
| --- | --- | --- | --- |
| O1 | 1s | 517.844 | 518.404 |
| O2 | 1s | 517.975 | 518.560 |
| O3 | 1s | 518.257 | 518.817 |
| O4 | 1s | 518.190 | 518.720 |
| O5 | 1s | 518.264 | 518.836 |
| O6 | 1s | 518.259 | 518.826 |
| O7 | 1s | 518.458 | 519.049 |
| O8 | 1s | 517.953 | 518.515 |
| O9 | 1s | 517.792 | 518.339 |
| O10 | 1s | 518.508 | 519.132 |
| O11 | 1s | 517.697 | 518.240 |
| V1 | 2p | 515.044 | 519.579 |
| V2 | 2p | 513.694 | 518.159 |
| V3 | 2p | 515.363 | 519.903 |
| V4 | 2p | 513.951 | 518.425 |
| V5 | 2p | 515.105 | 519.644 |

Its holes are made in a supercell of 120 atoms, in which a hole's images lie at least 7.3 Å away. The electron leaves the cell, whose charge a uniform background cancels.

The charge's images are screened by the electrons' permittivity, which r²SCAN gives, for independent particles and at zero frequency, as:

```
  frequency dependent      REAL DIELECTRIC FUNCTION (independent particle, no local field effects) density-density
     E(ev)        X           Y           Z          XY          YZ          ZX
  --------------------------------------------------------------------------------------------------------------
    0.000000    6.107695    6.100087    5.734044    0.000000    0.000000    0.135396
```

With it, Ewald's sum for a point charge in this supercell gives 0.220 eV, which the images have taken off the hole's energy and is added back.

A hole in O4's 1s shell, on a 3×2×2 mesh, with a net moment of 12 μB before it. The net moment is held, since making a hole flips no spin. The settings with the hole are below, and then the last cycles without it and with it.

```
ENCUT = 450
LREAL = Auto
NBANDS = 510
ISMEAR = 0
SIGMA = 0.03
ISPIN = 2
LDAU = True
LDAUL = -1 -1 2
LDAUU = 0.0 0.0 2.6
METAGGA = R2SCAN
ICORELEVEL = 2
CLNT = 1
CLN = 1
CLL = 0
CLZ = 1
NELECT = 972.0
NUPDOWN = 12

       N       E                     dE             d eps       ncg     rms          rms(c)
DAV:  38    -0.130952803902E+04   -0.17098E-03   -0.11715E-03 16290   0.130E-01    0.535E-02
DAV:  39    -0.130952813865E+04   -0.99635E-04   -0.33271E-04 10395   0.992E-02
   1 F= -.13095281E+04 E0= -.13095281E+04  d E =-.607179E-15  mag=    11.9990
the core state eigenenergies are
   1-  1s   -515.8715

       N       E                     dE             d eps       ncg     rms          rms(c)
DAV:  15    -0.143938282096E+04   -0.34158E-04   -0.17339E-03 21270   0.175E-01    0.890E-02
DAV:  16    -0.143938277561E+04    0.45350E-04   -0.36156E-04 11130   0.107E-01
   1 F= -.14393828E+04 E0= -.14393828E+04  d E =-.809422E-15  mag=    12.0000
```

VASP's list of core levels for the supercell without the hole has it at -515.8715 eV. So the hole adds (-1439.383) − (-1309.528) + (-515.871) + 0.220 = -645.506 eV to the level's depth.

A hole in O9's 1s shell, on a 3×2×2 mesh, with a net moment of 12 μB before it. The net moment is held, since making a hole flips no spin. The settings with the hole are below, and then the last cycles without it and with it.

```
ENCUT = 450
LREAL = Auto
NBANDS = 510
ISMEAR = 0
SIGMA = 0.03
ISPIN = 2
LDAU = True
LDAUL = -1 -1 2
LDAUU = 0.0 0.0 2.6
METAGGA = R2SCAN
ICORELEVEL = 2
CLNT = 1
CLN = 1
CLL = 0
CLZ = 1
NELECT = 972.0
NUPDOWN = 12

       N       E                     dE             d eps       ncg     rms          rms(c)
DAV:  38    -0.130954335769E+04   -0.81851E-04   -0.19916E-03 16875   0.163E-01    0.885E-02
DAV:  39    -0.130954344493E+04   -0.87232E-04   -0.67388E-04 13695   0.892E-02
   1 F= -.13095434E+04 E0= -.13095434E+04  d E =-.827865E-17  mag=    12.0001
the core state eigenenergies are
   1-  1s   -515.4685

       N       E                     dE             d eps       ncg     rms          rms(c)
DAV:  16    -0.143987517668E+04   -0.46059E-03   -0.23620E-03 22500   0.208E-01    0.942E-02
DAV:  17    -0.143987523131E+04   -0.54637E-04   -0.28385E-04 11865   0.108E-01
   1 F= -.14398752E+04 E0= -.14398752E+04  d E =-.211693E-07  mag=    12.0000
```

VASP's list of core levels for the supercell without the hole has it at -515.4685 eV. So the hole adds (-1439.875) − (-1309.543) + (-515.468) + 0.220 = -645.580 eV to the level's depth.

The hole in V1 gave nothing, since the electrons didn't settle.

A hole in V4's 2p shell, on a 3×2×2 mesh, with a net moment of 12 μB before it. The atom's own moment goes from 0.70 to 1.65 μB. The net moment is held, since making a hole flips no spin. The hole pulls an empty level down to the valence top or below it, and the gap, which is negative if an empty level of one spin lies under a filled one of the other, goes from 1.42 to 0.66 eV. Electrons flow into that level, and the charge may spread. The settings with the hole are below, and then the last cycles without it and with it.

```
ENCUT = 450
LREAL = Auto
NBANDS = 510
ISMEAR = 0
SIGMA = 0.1
ISPIN = 2
LDAU = True
LDAUL = -1 2 2
LDAUU = 0.0 2.6 2.6
METAGGA = R2SCAN
ICORELEVEL = 2
CLNT = 2
CLN = 2
CLL = 1
CLZ = 1
NELECT = 972.0
NUPDOWN = 12

       N       E                     dE             d eps       ncg     rms          rms(c)
DAV:  36    -0.130954146301E+04    0.83632E-03   -0.47821E-03 23040   0.225E-01    0.173E-01
DAV:  37    -0.130954144349E+04    0.19516E-04   -0.46935E-04 10560   0.125E-01
   1 F= -.13095414E+04 E0= -.13095414E+04  d E =-.127206E-18  mag=    11.9964
the core state eigenenergies are
  85-  1s  -5404.1907  2s   -610.2994  2p   -511.4611

       N       E                     dE             d eps       ncg     rms          rms(c)
DAV:  37    -0.159868484917E+04   -0.28145E-04   -0.21005E-03 22680   0.210E-01    0.183E-01
DAV:  38    -0.159868475479E+04    0.94387E-04   -0.10479E-03 15064   0.156E-01
   1 F= -.15986848E+04 E0= -.15986350E+04  d E =-.994158E-01  mag=    12.0000
```

VASP's list of core levels for the supercell without the hole has it at -511.4611 eV. So the hole adds (-1598.635) − (-1309.541) + (-511.461) + 0.220 = -800.335 eV to the level's depth.

| Site | Depth (eV) | Hole taken from | What it adds (eV) | Sum (eV) |
| --- | --- | --- | --- | --- |
| O1 | 517.844 | O9 | -645.580 | -127.736 |
| O2 | 517.975 | O9 | -645.580 | -127.606 |
| O3 | 518.257 | O4 | -645.506 | -127.249 |
| O4 | 518.190 | O4 | -645.506 | -127.316 |
| O5 | 518.264 | O4 | -645.506 | -127.242 |
| O6 | 518.259 | O4 | -645.506 | -127.248 |
| O7 | 518.458 | O4 | -645.506 | -127.048 |
| O8 | 517.953 | O9 | -645.580 | -127.627 |
| O9 | 517.792 | O9 | -645.580 | -127.789 |
| O10 | 518.508 | O9 | -645.580 | -127.072 |
| O11 | 517.697 | O4 | -645.506 | -127.809 |
| V1 | 515.044 | V4 | -800.335 | -285.290 |
| V2 | 513.694 | V4 | -800.335 | -286.640 |
| V3 | 515.363 | V4 | -800.335 | -284.972 |
| V4 | 513.951 | V4 | -800.335 | -286.384 |
| V5 | 515.105 | V4 | -800.335 | -285.230 |

### Nb2O5, a competing phase

Within 0.02 Å its space group is C2/c, and its cell of 14 atoms has these vectors in Å, which fix x, y and z: a₁ = (0.0000, 4.8738, 0.0000); a₂ = (-1.4506, 0.0000, 5.3569); a₃ = (6.3847, -2.4369, 0.0056). Each atom's number in VASP's tables for this cell (a supercell has its own), its site and its fractional coordinates are:

(This output is printed above, under “Field gradients and hyperfine fields at the nuclei of Nb2V6SnO21, polymorph S2389”.)

(This table is printed above, under “Field gradients and hyperfine fields at the nuclei of Nb2V6SnO21, polymorph S2389”.)

The ground state in r²SCAN, on a 5×5×4 mesh, where the highest filled level is at 4.3409 and the lowest empty one at 7.4941 eV. Its core levels, by atom, are:

```
       N       E                     dE             d eps       ncg     rms          rms(c)
DAV:   9    -0.205310862904E+03    0.16756E-05   -0.73075E-06  5972   0.225E-02
   1 F= -.20531086E+03 E0= -.20531086E+03  d E =-.584496E-19

the core state eigenenergies are
   1-  1s   -512.5719
   2-  1s   -512.5719
   3-  1s   -512.5719
   4-  1s   -512.5719
   5-  1s   -512.6805
   6-  1s   -512.6805
   7-  1s   -512.5930
   8-  1s   -512.5930
   9-  1s   -512.5930
  10-  1s   -512.5930
  11-  1s -18891.2373  2s  -2656.1677  2p  -2376.2386  3s   -446.1962  3p   -353.4114
       3d   -201.4800
  12-  1s -18891.2373  2s  -2656.1676  2p  -2376.2386  3s   -446.1962  3p   -353.4114
       3d   -201.4800
  13-  1s -18891.2373  2s  -2656.1677  2p  -2376.2386  3s   -446.1962  3p   -353.4114
       3d   -201.4800
  14-  1s -18891.2373  2s  -2656.1676  2p  -2376.2386  3s   -446.1962  3p   -353.4114
       3d   -201.4800
```

The ground state in LAK, on a 5×5×4 mesh, where the highest filled level is at 4.4992 and the lowest empty one at 7.7441 eV. Its core levels, by atom, are:

```
       N       E                     dE             d eps       ncg     rms          rms(c)
DAV:  11    -0.330243284984E+02   -0.12395E-05   -0.11521E-05  6892   0.255E-02
   1 F= -.33024328E+02 E0= -.33024328E+02  d E =-.452662E-17

the core state eigenenergies are
   1-  1s   -513.0250
   2-  1s   -513.0284
   3-  1s   -513.0250
   4-  1s   -513.0284
   5-  1s   -513.1929
   6-  1s   -513.1929
   7-  1s   -513.1170
   8-  1s   -513.1167
   9-  1s   -513.1170
  10-  1s   -513.1167
  11-  1s -18909.6978  2s  -2666.0427  2p  -2387.1084  3s   -450.6023  3p   -357.6694
       3d   -205.4656
  12-  1s -18909.6980  2s  -2666.0428  2p  -2387.1086  3s   -450.6024  3p   -357.6696
       3d   -205.4658
  13-  1s -18909.6978  2s  -2666.0427  2p  -2387.1084  3s   -450.6023  3p   -357.6694
       3d   -205.4656
  14-  1s -18909.6980  2s  -2666.0428  2p  -2387.1086  3s   -450.6024  3p   -357.6696
       3d   -205.4658
```

A level's depth is the highest filled level less its own energy:

| Site | Shell | Depth in r²SCAN (eV) | Depth in LAK (eV) |
| --- | --- | --- | --- |
| O1 | 1s | 516.913 | 517.526 |
| O2 | 1s | 517.021 | 517.692 |
| O3 | 1s | 516.934 | 517.616 |
| Nb1 | 3d | 205.821 | 209.965 |

Its holes are made in a supercell of 70 atoms, in which a hole's images lie at least 9.7 Å away. The electron leaves the cell, whose charge a uniform background cancels.

The charge's images are screened by the electrons' permittivity, which r²SCAN gives, for independent particles and at zero frequency, as:

```
  frequency dependent      REAL DIELECTRIC FUNCTION (independent particle, no local field effects) density-density
     E(ev)        X           Y           Z          XY          YZ          ZX
  --------------------------------------------------------------------------------------------------------------
    0.000000    6.266690    6.099174    6.014046    0.000000   -0.000000   -0.562628
```

With it, Ewald's sum for a point charge in this supercell gives 0.359 eV, which the images have taken off the hole's energy and is added back.

A hole in O1's 1s shell, on a 2×2×2 mesh. The settings with the hole are below, and then the last cycles without it and with it.

```
ENCUT = 450
LREAL = Auto
NBANDS = 271
ISMEAR = 0
SIGMA = 0.03
METAGGA = R2SCAN
ICORELEVEL = 2
CLNT = 1
CLN = 1
CLL = 0
CLZ = 1
NELECT = 520.0

       N       E                     dE             d eps       ncg     rms          rms(c)
DAV:   7    -0.984111386503E+03   -0.95040E-04   -0.15930E-03  5896   0.119E-01    0.624E-02
DAV:   8    -0.984111393404E+03   -0.69011E-05   -0.94159E-05  2528   0.528E-02
   1 F= -.98411139E+03 E0= -.98411139E+03  d E =-.399388E-22
the core state eigenenergies are
   1-  1s   -515.8051

       N       E                     dE             d eps       ncg     rms          rms(c)
DAV:  14    -0.111412223312E+04   -0.93134E-05   -0.12885E-03  5600   0.105E-01    0.121E-01
DAV:  15    -0.111412222627E+04    0.68544E-05   -0.12353E-04  2848   0.485E-02
   1 F= -.11141222E+04 E0= -.11141222E+04  d E =-.303488E-11
```

VASP's list of core levels for the supercell without the hole has it at -515.8051 eV. So the hole adds (-1114.122) − (-984.111) + (-515.805) + 0.359 = -645.457 eV to the level's depth.

A hole in O3's 1s shell, on a 2×2×2 mesh. The settings with the hole are below, and then the last cycles without it and with it.

```
ENCUT = 450
LREAL = Auto
NBANDS = 271
ISMEAR = 0
SIGMA = 0.03
METAGGA = R2SCAN
ICORELEVEL = 2
CLNT = 1
CLN = 1
CLL = 0
CLZ = 1
NELECT = 520.0

       N       E                     dE             d eps       ncg     rms          rms(c)
DAV:   7    -0.984115711173E+03   -0.19469E-03   -0.21528E-03  5864   0.146E-01    0.608E-02
DAV:   8    -0.984115732626E+03   -0.21453E-04   -0.87925E-05  2528   0.510E-02
   1 F= -.98411573E+03 E0= -.98411573E+03  d E =-.144459E-18
the core state eigenenergies are
   1-  1s   -515.8584

       N       E                     dE             d eps       ncg     rms          rms(c)
DAV:  14    -0.111418107040E+04    0.13438E-03   -0.19690E-03  5776   0.108E-01    0.101E-01
DAV:  15    -0.111418106405E+04    0.63465E-05   -0.11592E-04  2856   0.406E-02
   1 F= -.11141811E+04 E0= -.11141811E+04  d E =-.123672E-26
```

VASP's list of core levels for the supercell without the hole has it at -515.8584 eV. So the hole adds (-1114.181) − (-984.116) + (-515.858) + 0.359 = -645.565 eV to the level's depth.

A hole in Nb1's 3d shell, on a 2×2×2 mesh. The settings with the hole are below, and then the last cycles without it and with it.

```
ENCUT = 450
LREAL = Auto
NBANDS = 272
ISMEAR = 0
SIGMA = 0.03
NELECT = 522.0
METAGGA = R2SCAN
ICORELEVEL = 2
CLNT = 2
CLN = 3
CLL = 2
CLZ = 1

       N       E                     dE             d eps       ncg     rms          rms(c)
DAV:   9    -0.986218855153E+03   -0.20912E-04   -0.10844E-03  6128   0.102E-01    0.820E-02
DAV:  10    -0.986218851583E+03    0.35693E-05   -0.11092E-04  2736   0.503E-02
   1 F= -.98621885E+03 E0= -.98621885E+03  d E =-.481902E-18
the core state eigenenergies are
  51-  1s -18894.1949  2s  -2659.1253  2p  -2379.1960  3s   -449.1578  3p   -356.3730
       3d   -204.4414

       N       E                     dE             d eps       ncg     rms          rms(c)
DAV:  12    -0.118901090722E+04    0.15174E-04   -0.16000E-03  6056   0.106E-01    0.925E-02
DAV:  13    -0.118901092529E+04   -0.18075E-04   -0.86862E-05  2608   0.435E-02
   1 F= -.11890109E+04 E0= -.11890109E+04  d E =-.282185E-13
```

VASP's list of core levels for the supercell without the hole has it at -204.4414 eV. So the hole adds (-1189.011) − (-986.219) + (-204.441) + 0.359 = -406.875 eV to the level's depth.

| Site | Depth (eV) | Hole taken from | What it adds (eV) | Sum (eV) |
| --- | --- | --- | --- | --- |
| O1 | 516.913 | O1 | -645.457 | -128.544 |
| O2 | 517.021 | O3 | -645.565 | -128.544 |
| O3 | 516.934 | O3 | -645.565 | -128.631 |
| Nb1 | 205.821 | Nb1 | -406.875 | -201.054 |

### SnO2, a competing phase

Within 0.02 Å its space group is P42/mnm, and its cell of 6 atoms has these vectors in Å, which fix x, y and z: a₁ = (0.0000, 0.0000, 3.2006); a₂ = (4.7473, 0.0000, 0.0000); a₃ = (0.0000, 4.7473, 0.0000). Each atom's number in VASP's tables for this cell (a supercell has its own), its site and its fractional coordinates are:

```
  1 O1    0.50000 0.19419 0.19419
  2 O1    0.00000 0.69419 0.30581
  3 O1    0.00000 0.30581 0.69419
  4 O1    0.50000 0.80581 0.80581
  5 Sn1   0.00000 0.00000 0.00000
  6 Sn1   0.50000 0.50000 0.50000
```

| Site | Atoms in the cell | Neighbours (within 1.2 times either atom's nearest, as they are or scaled by covalent radii, with no atom but hydrogen between; a cation among anions lists only those) |
| --- | --- | --- |
| O1 | 4 | 3 Sn at 2.05–2.06 Å |
| Sn1 | 2 | 6 O at 2.05–2.06 Å |

The ground state in r²SCAN, on a 7×5×5 mesh, where the highest filled level is at 4.4778 and the lowest empty one at 6.2811 eV. Its core levels, by atom, are:

```
       N       E                     dE             d eps       ncg     rms          rms(c)
DAV:   8    -0.847729712049E+02   -0.17385E-06   -0.76228E-06  2216   0.471E-02
   1 F= -.84772971E+02 E0= -.84772971E+02  d E =-.603913E-11

the core state eigenenergies are
   1-  1s   -512.6760
   2-  1s   -512.6760
   3-  1s   -512.6760
   4-  1s   -512.6760
   5-  1s -29114.7578  2s  -4411.3541  2p  -3965.1628  3s   -853.6451  3p   -706.6201
       3d   -480.3379  4s   -131.0582  4p    -86.1565
   6-  1s -29114.7578  2s  -4411.3541  2p  -3965.1628  3s   -853.6451  3p   -706.6201
       3d   -480.3379  4s   -131.0582  4p    -86.1565
```

The ground state in LAK, on a 7×5×5 mesh, where the highest filled level is at 4.6722 and the lowest empty one at 6.7357 eV. Its core levels, by atom, are:

```
       N       E                     dE             d eps       ncg     rms          rms(c)
DAV:  11     0.255728775689E+02    0.31496E-06   -0.36653E-07  1352   0.148E-02
   1 F= 0.25572878E+02 E0= 0.25572878E+02  d E =-.101922E-17

the core state eigenenergies are
   1-  1s   -513.0757
   2-  1s   -513.0757
   3-  1s   -513.0757
   4-  1s   -513.0757
   5-  1s -29136.6321  2s  -4423.3649  2p  -3978.2057  3s   -858.1598  3p   -711.2212
       3d   -485.4292  4s   -132.9596  4p    -87.9449
   6-  1s -29136.6321  2s  -4423.3649  2p  -3978.2057  3s   -858.1598  3p   -711.2212
       3d   -485.4292  4s   -132.9596  4p    -87.9449
```

A level's depth is the highest filled level less its own energy:

| Site | Shell | Depth in r²SCAN (eV) | Depth in LAK (eV) |
| --- | --- | --- | --- |
| O1 | 1s | 517.154 | 517.748 |
| Sn1 | 3d | 484.816 | 490.101 |

Its holes are made in a supercell of 48 atoms, in which a hole's images lie at least 9.3 Å away. The electron leaves the cell, whose charge a uniform background cancels.

The charge's images are screened by the electrons' permittivity, which r²SCAN gives, for independent particles and at zero frequency, as:

```
  frequency dependent      REAL DIELECTRIC FUNCTION (independent particle, no local field effects) density-density
     E(ev)        X           Y           Z          XY          YZ          ZX
  --------------------------------------------------------------------------------------------------------------
    0.000000    3.744832    3.744832    4.076003    0.000000    0.000000    0.000000
```

With it, Ewald's sum for a point charge in this supercell gives 0.648 eV, which the images have taken off the hole's energy and is added back.

A hole in O1's 1s shell, on a 3×3×3 mesh. The settings with the hole are below, and then the last cycles without it and with it.

```
ENCUT = 450
LREAL = Auto
NBANDS = 136
ISMEAR = 0
SIGMA = 0.03
METAGGA = R2SCAN
ICORELEVEL = 2
CLNT = 1
CLN = 1
CLL = 0
CLZ = 1
NELECT = 256.0

       N       E                     dE             d eps       ncg     rms          rms(c)
DAV:  11    -0.679905032088E+03    0.23204E-03   -0.14656E-03  3088   0.204E-01    0.115E-02
DAV:  12    -0.679905035920E+03   -0.38314E-05   -0.61474E-05  1448   0.300E-02
   1 F= -.67990504E+03 E0= -.67990504E+03  d E =-.167163E-11
the core state eigenenergies are
   1-  1s   -513.5946

       N       E                     dE             d eps       ncg     rms          rms(c)
DAV:  12    -0.811843630512E+03    0.84822E-04   -0.74287E-04  2176   0.106E-01    0.384E-02
DAV:  13    -0.811843644744E+03   -0.14232E-04   -0.17692E-04  1696   0.493E-02
   1 F= -.81184364E+03 E0= -.81184364E+03  d E =-.293105E-25
```

VASP's list of core levels for the supercell without the hole has it at -513.5946 eV. So the hole adds (-811.844) − (-679.905) + (-513.595) + 0.648 = -644.885 eV to the level's depth.

A hole in Sn1's 3d shell, on a 3×3×3 mesh. The settings with the hole are below, and then the last cycles without it and with it.

```
ENCUT = 450
LREAL = Auto
NBANDS = 141
ISMEAR = 0
SIGMA = 0.03
NELECT = 266.0
METAGGA = R2SCAN
ICORELEVEL = 2
CLNT = 2
CLN = 3
CLL = 2
CLZ = 1

       N       E                     dE             d eps       ncg     rms          rms(c)
DAV:   7    -0.679797872628E+03    0.95429E-03   -0.45363E-03  3594   0.325E-01    0.875E-02
DAV:   8    -0.679797879588E+03   -0.69608E-05   -0.25258E-04  2472   0.828E-02
   1 F= -.67979788E+03 E0= -.67979788E+03  d E =-.661157E-13
the core state eigenenergies are
  33-  1s -29115.5546  2s  -4412.1508  2p  -3965.9595  3s   -854.4422  3p   -707.4171
       3d   -481.1349  4s   -131.8556  4p    -86.9539

       N       E                     dE             d eps       ncg     rms          rms(c)
DAV:  14    -0.932377477394E+03    0.56969E-04   -0.24895E-04  2486   0.590E-02    0.762E-02
DAV:  15    -0.932377465356E+03    0.12038E-04   -0.19926E-05  1366   0.348E-02
   1 F= -.93237747E+03 E0= -.93237747E+03  d E =-.102444E-11
```

VASP's list of core levels for the supercell without the hole has it at -481.1349 eV. So the hole adds (-932.377) − (-679.798) + (-481.135) + 0.648 = -733.066 eV to the level's depth.

| Site | Depth (eV) | Hole taken from | What it adds (eV) | Sum (eV) |
| --- | --- | --- | --- | --- |
| O1 | 517.154 | O1 | -644.885 | -127.731 |
| Sn1 | 484.816 | Sn1 | -733.066 | -248.250 |

### Shifts

The mean of O's sums in S2389, weighted by atoms, is -127.334 eV. So O1's line lies at -127.206 − (-127.334) = +0.13 eV from it. The column without the hole is the same difference of the depths alone, and the error bar is how much that changes in LAK.

| Element | Reference | Mean of its sums (eV) |
| --- | --- | --- |
| O | S2389 itself, for want of another | -127.334 |
| V | S2389 itself, for want of another | -285.923 |
| Nb | S2389 itself, for want of another | -200.025 |
| Sn | S2389 itself, for want of another | -247.512 |

| Line | Phase | Site | Atoms | Reference | Shift (eV) | That shell's level, without the hole (eV) | Own hole |
| --- | --- | --- | --- | --- | --- | --- | --- |
| O 1s | S2389 | O1 | 1 | S2389's own mean | +0.13 ± 0.01 | +0.16 | no |
| O 1s | S2389 | O2 | 1 | S2389's own mean | -0.05 ± <0.01 | -0.02 | no |
| O 1s | S2389 | O3 | 1 | S2389's own mean | +0.13 ± 0.01 | +0.16 | no |
| O 1s | S2389 | O4 | 1 | S2389's own mean | -0.15 ± <0.01 | -0.12 | no |
| O 1s | S2389 | O5 | 1 | S2389's own mean | +0.10 ± <0.01 | +0.12 | no |
| O 1s | S2389 | O6 | 1 | S2389's own mean | +0.02 ± <0.01 | +0.05 | yes |
| O 1s | S2389 | O7 | 1 | S2389's own mean | +0.08 ± <0.01 | +0.10 | no |
| O 1s | S2389 | O8 | 1 | S2389's own mean | +0.06 ± <0.01 | +0.08 | no |
| O 1s | S2389 | O9 | 1 | S2389's own mean | +0.09 ± 0.02 | +0.12 | no |
| O 1s | S2389 | O10 | 1 | S2389's own mean | -0.01 ± 0.02 | -0.06 | no |
| O 1s | S2389 | O11 | 1 | S2389's own mean | +0.04 ± <0.01 | +0.07 | no |
| O 1s | S2389 | O12 | 1 | S2389's own mean | -0.11 ± <0.01 | -0.09 | no |
| O 1s | S2389 | O13 | 1 | S2389's own mean | +0.16 ± 0.02 | +0.11 | no |
| O 1s | S2389 | O14 | 1 | S2389's own mean | +0.21 ± 0.01 | +0.24 | no |
| O 1s | S2389 | O15 | 1 | S2389's own mean | +0.11 ± 0.01 | +0.13 | no |
| O 1s | S2389 | O16 | 1 | S2389's own mean | -0.23 ± <0.01 | -0.20 | no |
| O 1s | S2389 | O17 | 1 | S2389's own mean | +0.12 ± 0.01 | +0.15 | no |
| O 1s | S2389 | O18 | 1 | S2389's own mean | -0.01 ± 0.01 | +0.02 | no |
| O 1s | S2389 | O19 | 1 | S2389's own mean | +0.12 ± <0.01 | +0.14 | no |
| O 1s | S2389 | O20 | 1 | S2389's own mean | +0.11 ± 0.01 | +0.14 | no |
| O 1s | S2389 | O21 | 1 | S2389's own mean | +0.13 ± <0.01 | +0.15 | no |
| O 1s | S2389 | O22 | 1 | S2389's own mean | -0.12 ± 0.01 | -0.10 | no |
| O 1s | S2389 | O23 | 1 | S2389's own mean | +0.07 ± <0.01 | +0.10 | no |
| O 1s | S2389 | O24 | 1 | S2389's own mean | -0.25 ± <0.01 | -0.22 | no |
| O 1s | S2389 | O25 | 1 | S2389's own mean | +0.11 ± 0.01 | +0.14 | no |
| O 1s | S2389 | O26 | 1 | S2389's own mean | -0.02 ± 0.03 | -0.08 | no |
| O 1s | S2389 | O27 | 1 | S2389's own mean | +0.42 ± 0.02 | +0.37 | no |
| O 1s | S2389 | O28 | 1 | S2389's own mean | +0.20 ± 0.01 | +0.23 | no |
| O 1s | S2389 | O29 | 1 | S2389's own mean | -0.14 ± 0.01 | -0.20 | no |
| O 1s | S2389 | O30 | 1 | S2389's own mean | -0.09 ± 0.01 | -0.15 | no |
| O 1s | S2389 | O31 | 1 | S2389's own mean | -0.18 ± 0.01 | -0.23 | no |
| O 1s | S2389 | O32 | 1 | S2389's own mean | -0.49 ± 0.01 | -0.46 | no |
| O 1s | S2389 | O33 | 1 | S2389's own mean | -0.17 ± 0.01 | -0.22 | no |
| O 1s | S2389 | O34 | 1 | S2389's own mean | -0.51 ± 0.01 | -0.48 | no |
| O 1s | S2389 | O35 | 1 | S2389's own mean | -0.17 ± 0.02 | -0.23 | no |
| O 1s | S2389 | O36 | 1 | S2389's own mean | -0.17 ± 0.02 | -0.22 | no |
| O 1s | S2389 | O37 | 1 | S2389's own mean | +0.00 ± 0.01 | -0.05 | no |
| O 1s | S2389 | O38 | 1 | S2389's own mean | -0.04 ± 0.01 | -0.01 | no |
| O 1s | S2389 | O39 | 1 | S2389's own mean | +0.03 ± 0.01 | -0.02 | no |
| O 1s | S2389 | O40 | 1 | S2389's own mean | -0.24 ± <0.01 | -0.21 | no |
| O 1s | S2389 | O41 | 1 | S2389's own mean | +0.43 ± 0.02 | +0.38 | yes |
| O 1s | S2389 | O42 | 1 | S2389's own mean | +0.26 ± 0.01 | +0.21 | no |
| V 2p | S2389 | V1 | 1 | S2389's own mean | +0.58 ± 0.04 | +0.62 | no |
| V 2p | S2389 | V2 | 1 | S2389's own mean | +0.38 ± 0.03 | +0.42 | no |
| V 2p | S2389 | V3 | 1 | S2389's own mean | +0.49 ± 0.04 | +0.53 | no |
| V 2p | S2389 | V4 | 1 | S2389's own mean | +0.34 ± 0.02 | +0.38 | yes |
| V 2p | S2389 | V5 | 1 | S2389's own mean | +0.51 ± 0.04 | +0.55 | no |
| V 2p | S2389 | V6 | 1 | S2389's own mean | +0.34 ± 0.04 | +0.39 | no |
| V 2p | S2389 | V7 | 1 | S2389's own mean | +0.59 ± 0.03 | +0.64 | no |
| V 2p | S2389 | V8 | 1 | S2389's own mean | -2.01 ± 0.20 | -2.22 | no |
| V 2p | S2389 | V9 | 1 | S2389's own mean | -2.02 ± 0.18 | -2.23 | yes |
| V 2p | S2389 | V10 | 1 | S2389's own mean | +0.26 ± 0.05 | +0.30 | no |
| V 2p | S2389 | V11 | 1 | S2389's own mean | +0.24 ± 0.05 | +0.29 | no |
| V 2p | S2389 | V12 | 1 | S2389's own mean | +0.28 ± 0.03 | +0.33 | no |
| Nb 3d | S2389 | Nb1 | 1 | S2389's own mean | +0.41 ± 0.07 | +0.64 | no |
| Nb 3d | S2389 | Nb2 | 1 | S2389's own mean | +0.36 ± 0.06 | +0.59 | yes |
| Nb 3d | S2389 | Nb3 | 1 | S2389's own mean | -0.34 ± 0.06 | -0.57 | no |
| Nb 3d | S2389 | Nb4 | 1 | S2389's own mean | -0.43 ± 0.07 | -0.65 | yes |
| Sn 3d | S2389 | Sn1 | 1 | S2389's own mean | -0.03 ± <0.01 | -0.03 | yes |
| Sn 3d | S2389 | Sn2 | 1 | S2389's own mean | +0.03 ± <0.01 | +0.03 | no |

Where a hole closes the gap in one of two crystals that are compared, that crystal's correction for images is added to the ± of that line's shifts and spacings, and where it does in both, the difference between their corrections is.

The spacing of two elements' lines needs no valence top, and no correction for images while both holes stay compact, so its change from a competing phase is the surer mark. Its error bar is how much the same change, taken from the depths alone, differs in LAK.

| Lines | Phase | Competing phase | Difference of the mean sums (eV) | The same in the competing phase (eV) | Change (eV) |
| --- | --- | --- | --- | --- | --- |
| V 2p − O 1s | S2389 | V3O7 | -158.588 | -158.206 | -0.38 ± 0.27 |
| Nb 3d − O 1s | S2389 | Nb2O5 | -72.690 | -72.475 | -0.22 ± 0.04 |
| Sn 3d − O 1s | S2389 | SnO2 | -120.178 | -120.519 | +0.34 ± 0.07 |

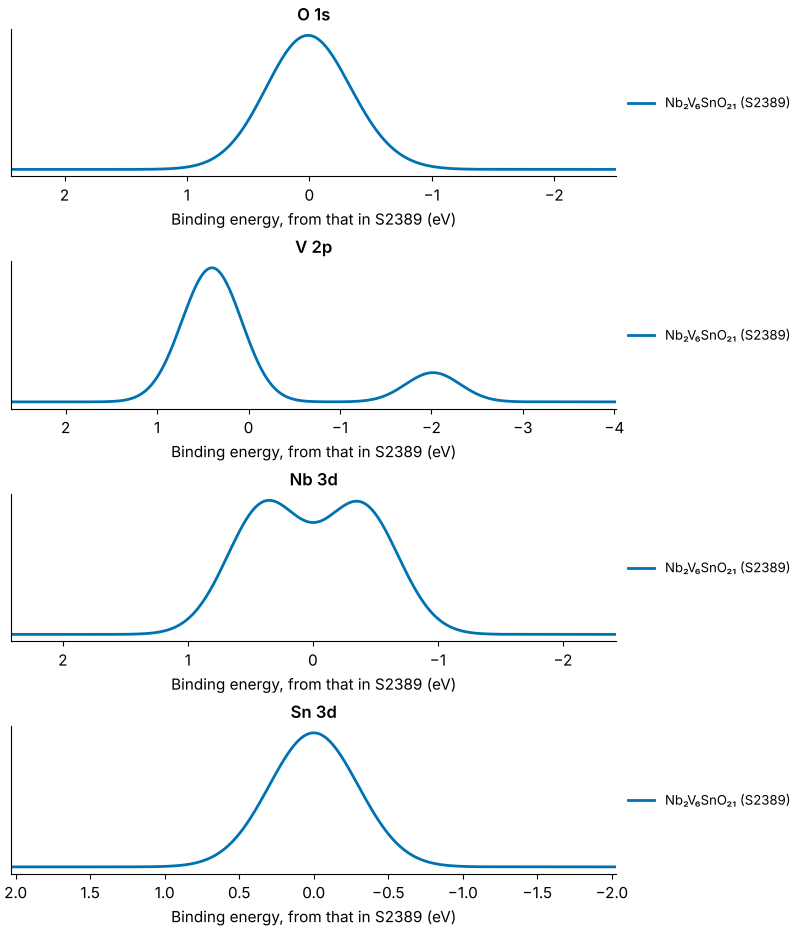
The core-level photoemission lines of Nb2V6SnO21 (S2389), with a core hole, in r²SCAN+U. Each panel's zero is the crystal's own mean line. Lines are drawn 0.7 eV wide, without spin–orbit partners or satellites.

In a crystal with no correction for images nothing is added, so there ± leaves out the doubt from a hole that closes the gap, which can far exceed it.

Each is the whole time from the start to the converged result. Like runs can differ several times over from one machine to another.

```
```

Further known sources of error: forms, sites, paths or phases that the search missed; a numerical error that none of the above covers.

## Valence photoemission of Nb2V6SnO21, polymorph S2389

An X-ray ejects a valence electron from close to a nucleus, where its orbital is much as in the free atom. So the spectrum is the density of filled states, with each element's s, p, d and f parts weighted by that atomic shell's cross-section: I(E) = Σ (σ/s) × D(E), with s the share that is explained below. The weights fall at different rates as the photons harden, so two photon energies tell the orbitals apart.

The states are from r²SCAN+U, at a cutoff of 500 eV, on the structure that r²SCAN+rVV10 relaxed, and are repeated in LAK, a meta-GGA of another design, for an error bar. Their energies are Kohn–Sham levels, which put localised bands at too small a binding energy. Spin–orbit splitting, satellites, lifetimes and the angle of emission are left out. Spectra are broadened to 0.6 eV at half height.

A cross-section is for a whole electron, while D(E) counts only the part of each state that lies inside the atoms' spheres. So each cross-section is divided by the share of the free atom's orbital that lies inside the same sphere. That is rough where the share is small, as for a cation's empty outer shells.

Nothing bound by more than 34 eV is shown.

Polymorph S2389 has the space group P1 and 60 atoms in its cell.

Spins in S2389 are parallel (ferromagnetic), as relaxed, which need not be the lowest order; in V3O7 are parallel (ferromagnetic), as relaxed, which need not be the lowest order. U − J is 2.6 eV on V (set by HSE06's moment), in r²SCAN and LAK alike. The orbitals' filling isn't controlled, so a shell that can be filled in several ways need not be in the lowest, or in the same one in every run.

For reference, V3O7, Nb2O5 and SnO2 are relaxed in the same way and put through the same calculation. They made up the lowest mixture of competing phases at 0 K in the learned potential of the structure search. DFT may favour another mixture, so a sample that split could hold other phases, with other spectra.

The cross-sections are calculated for free atoms in their ground configurations, in the Hartree–Fock–Slater model, without relativity. For each electron of a shell l they are σ = (4π²αω/3)[l R(l − 1)² + (l + 1) R(l + 1)²]/(2l + 1), with R the radial dipole integral to the continuum. Each orbital is given the cross-section of the element's outermost shell of that kind. Where the filled s or p shell beneath is in the valence too, states within 6 eV of that deep band's peak are given the deep shell's cross-section instead. A d or f part with no such shell in the valence is mostly the neighbours' tails, and gets no weight.

| Shell | Level in the free atom (eV) | Barns per electron at 1.5 keV | Barns per electron at 6 keV | Radius set for the sphere (Å) | Share inside it |
| --- | --- | --- | --- | --- | --- |
| O 2s | -29.2 | 934 | 18.3 | 0.85 | 0.85 |
| O 2p | -14.2 | 63.5 | 0.31 | 0.85 | 0.778 |
| V 4s | -6.6 | 262 | 11.9 | 1.45 | 0.361 |
| V 4p | -3.5 | 66.4 | 1 | 1.45 | 0.122 |
| V 3d | -9.8 | 137 | 0.454 | 1.45 | 0.957 |
| Nb 5s | -5.5 | 205 | 13.2 | 1.45 | 0.221 |
| Nb 5p | -3.0 | 75.9 | 2.58 | 1.45 | 0.0541 |
| Nb 4p | -38.5 | 2550 | 87.4 | 1.45 | 0.991 |
| Nb 4d | -6.1 | 677 | 5.91 | 1.45 | 0.828 |
| Sn 5s | -12.5 | 621 | 42.6 | 1.39 | 0.665 |
| Sn 5p | -6.0 | 393 | 17.3 | 1.39 | 0.398 |
| Sn 4d | -34.4 | 3640 | 48 | 1.39 | 0.995 |

### Nb2V6SnO21, polymorph S2389

In r²SCAN+U, on a 4×3×3 mesh, the highest filled level is at 3.1775 eV. The settings and the last cycles are below, and then, as a sample of VASP's projections, those of the highest filled band of spin up at the first k-point. The atoms are 42 O, 12 V, 4 Nb, 2 Sn, in that order.

```
ENCUT = 500
ISMEAR = 0
SIGMA = 0.03
ISPIN = 2
LDAU = True
LDAUL = -1 2 -1 -1
LDAUU = 0.0 2.6 0.0 0.0
METAGGA = R2SCAN
LORBIT = 1
RWIGS = 0.85 1.45 1.45 1.39

       N       E                     dE             d eps       ncg     rms          rms(c)
DAV:   4    -0.725791719640E+03   -0.13300E-04   -0.50751E-05 18240   0.442E-02    0.285E-02
DAV:   5    -0.725791734272E+03   -0.14632E-04   -0.46108E-05 18540   0.479E-02
   1 F= -.72579173E+03 E0= -.72579173E+03  d E =-.359593E-17  mag=     4.0000

band   246 # energy    3.10623310 # occ.  1.00000000
ion      s     py     pz     px    dxy    dyz    dz2    dxz  x2-y2  fy3x2   fxyz   fyz2    fz3   fxz2   fzx2    fx3    tot
    1  0.000  0.000  0.000  0.000  0.000  0.000  0.000  0.000  0.000  0.000  0.000  0.000  0.000  0.000  0.000  0.000  0.000
    2  0.000  0.000  0.000  0.000  0.000  0.000  0.000  0.000  0.000  0.000  0.000  0.000  0.000  0.000  0.000  0.000  0.000
    3  0.000  0.001  0.001  0.000  0.000  0.000  0.000  0.000  0.000  0.000  0.000  0.000  0.000  0.000  0.000  0.000  0.002
    4  0.000  0.000  0.001  0.000  0.000  0.000  0.000  0.000  0.000  0.000  0.000  0.000  0.000  0.000  0.000  0.000  0.001
    5  0.000  0.000  0.000  0.000  0.000  0.000  0.000  0.000  0.000  0.000  0.000  0.000  0.000  0.000  0.000  0.000  0.000
    6  0.000  0.001  0.000  0.000  0.000  0.000  0.000  0.000  0.000  0.000  0.000  0.000  0.000  0.000  0.000  0.000  0.001
    7  0.000  0.000  0.000  0.000  0.000  0.000  0.000  0.000  0.000  0.000  0.000  0.000  0.000  0.000  0.000  0.000  0.001
    8  0.000  0.000  0.000  0.000  0.000  0.000  0.000  0.000  0.000  0.000  0.000  0.000  0.000  0.000  0.000  0.000  0.000
    9  0.000  0.002  0.000  0.001  0.000  0.000  0.000  0.000  0.000  0.000  0.000  0.000  0.000  0.000  0.000  0.000  0.004
   10  0.000  0.001  0.000  0.001  0.000  0.000  0.000  0.000  0.000  0.000  0.000  0.000  0.000  0.000  0.000  0.000  0.002
   11  0.000  0.000  0.000  0.001  0.000  0.000  0.000  0.000  0.000  0.000  0.000  0.000  0.000  0.000  0.000  0.000  0.001
   12  0.000  0.000  0.000  0.000  0.000  0.000  0.000  0.000  0.000  0.000  0.000  0.000  0.000  0.000  0.000  0.000  0.000
   13  0.000  0.000  0.000  0.000  0.000  0.000  0.000  0.000  0.000  0.000  0.000  0.000  0.000  0.000  0.000  0.000  0.000
   14  0.000  0.000  0.000  0.000  0.000  0.000  0.000  0.000  0.000  0.000  0.000  0.000  0.000  0.000  0.000  0.000  0.000
   15  0.000  0.001  0.001  0.000  0.000  0.000  0.000  0.000  0.000  0.000  0.000  0.000  0.000  0.000  0.000  0.000  0.002
   16  0.000  0.000  0.000  0.000  0.000  0.000  0.000  0.000  0.000  0.000  0.000  0.000  0.000  0.000  0.000  0.000  0.000
   17  0.000  0.000  0.000  0.000  0.000  0.000  0.000  0.000  0.000  0.000  0.000  0.000  0.000  0.000  0.000  0.000  0.000
   18  0.000  0.000  0.000  0.000  0.000  0.000  0.000  0.000  0.000  0.000  0.000  0.000  0.000  0.000  0.000  0.000  0.000
   19  0.000  0.000  0.000  0.000  0.000  0.000  0.000  0.000  0.000  0.000  0.000  0.000  0.000  0.000  0.000  0.000  0.001
   20  0.000  0.000  0.000  0.000  0.000  0.000  0.000  0.000  0.000  0.000  0.000  0.000  0.000  0.000  0.000  0.000  0.000
   21  0.000  0.000  0.000  0.000  0.000  0.000  0.000  0.000  0.000  0.000  0.000  0.000  0.000  0.000  0.000  0.000  0.000
   22  0.000  0.001  0.000  0.000  0.000  0.000  0.000  0.000  0.000  0.000  0.000  0.000  0.000  0.000  0.000  0.000  0.001
   23  0.000  0.000  0.000  0.000  0.000  0.000  0.000  0.000  0.000  0.000  0.000  0.000  0.000  0.000  0.000  0.000  0.001
   24  0.000  0.000  0.000  0.000  0.000  0.000  0.000  0.000  0.000  0.000  0.000  0.000  0.000  0.000  0.000  0.000  0.000
   25  0.000  0.002  0.000  0.001  0.000  0.000  0.000  0.000  0.000  0.000  0.000  0.000  0.000  0.000  0.000  0.000  0.004
   26  0.000  0.001  0.000  0.001  0.000  0.000  0.000  0.000  0.000  0.000  0.000  0.000  0.000  0.000  0.000  0.000  0.002
   27  0.000  0.000  0.001  0.001  0.000  0.000  0.000  0.000  0.000  0.000  0.000  0.000  0.000  0.000  0.000  0.000  0.002
   28  0.000  0.000  0.000  0.000  0.000  0.000  0.000  0.000  0.000  0.000  0.000  0.000  0.000  0.000  0.000  0.000  0.000
   29  0.000  0.000  0.005  0.011  0.000  0.000  0.000  0.000  0.000  0.000  0.000  0.000  0.000  0.000  0.000  0.000  0.017
   30  0.000  0.001  0.000  0.001  0.000  0.000  0.000  0.000  0.000  0.000  0.000  0.000  0.000  0.000  0.000  0.000  0.002
   31  0.000  0.000  0.005  0.014  0.000  0.000  0.000  0.000  0.000  0.000  0.000  0.000  0.000  0.000  0.000  0.000  0.020
   32  0.000  0.000  0.001  0.001  0.000  0.000  0.000  0.000  0.000  0.000  0.000  0.000  0.000  0.000  0.000  0.000  0.003
   33  0.000  0.003  0.009  0.000  0.000  0.000  0.000  0.000  0.000  0.000  0.000  0.000  0.000  0.000  0.000  0.000  0.013
   34  0.000  0.003  0.000  0.000  0.000  0.000  0.000  0.000  0.000  0.000  0.000  0.000  0.000  0.000  0.000  0.000  0.003
   35  0.000  0.004  0.011  0.001  0.000  0.000  0.000  0.000  0.000  0.000  0.000  0.000  0.000  0.000  0.000  0.000  0.016
   36  0.000  0.002  0.000  0.000  0.000  0.000  0.000  0.000  0.000  0.000  0.000  0.000  0.000  0.000  0.000  0.000  0.003
   37  0.000  0.011  0.000  0.002  0.000  0.000  0.000  0.000  0.000  0.000  0.000  0.000  0.000  0.000  0.000  0.000  0.014
   38  0.000  0.000  0.000  0.000  0.000  0.000  0.000  0.000  0.000  0.000  0.000  0.000  0.000  0.000  0.000  0.000  0.000
   39  0.000  0.010  0.000  0.001  0.000  0.000  0.000  0.000  0.000  0.000  0.000  0.000  0.000  0.000  0.000  0.000  0.013
   40  0.000  0.000  0.000  0.000  0.000  0.000  0.000  0.000  0.000  0.000  0.000  0.000  0.000  0.000  0.000  0.000  0.001
   41  0.000  0.000  0.001  0.001  0.000  0.000  0.000  0.000  0.000  0.000  0.000  0.000  0.000  0.000  0.000  0.000  0.002
   42  0.000  0.000  0.000  0.000  0.000  0.000  0.000  0.000  0.000  0.000  0.000  0.000  0.000  0.000  0.000  0.000  0.001
   43  0.000  0.000  0.000  0.000  0.000  0.003  0.000  0.000  0.001  0.000  0.000  0.000  0.000  0.000  0.000  0.000  0.004
   44  0.000  0.000  0.000  0.000  0.002  0.000  0.000  0.000  0.000  0.000  0.000  0.000  0.000  0.000  0.000  0.000  0.003
   45  0.000  0.001  0.000  0.000  0.001  0.011  0.004  0.004  0.003  0.000  0.000  0.001  0.000  0.000  0.000  0.000  0.026
   46  0.000  0.000  0.000  0.000  0.000  0.000  0.003  0.000  0.000  0.000  0.000  0.000  0.000  0.000  0.000  0.000  0.004
   47  0.000  0.002  0.000  0.000  0.000  0.012  0.005  0.003  0.002  0.000  0.000  0.001  0.000  0.000  0.000  0.000  0.025
   48  0.000  0.000  0.000  0.000  0.000  0.000  0.004  0.000  0.000  0.000  0.000  0.000  0.000  0.000  0.000  0.000  0.005
   49  0.000  0.000  0.000  0.000  0.000  0.003  0.000  0.000  0.001  0.000  0.000  0.000  0.000  0.000  0.000  0.000  0.004
   50  0.000  0.000  0.000  0.000  0.193  0.194  0.025  0.007  0.050  0.000  0.000  0.000  0.000  0.000  0.000  0.000  0.468
   51  0.000  0.000  0.000  0.000  0.007  0.028  0.012  0.116  0.002  0.000  0.000  0.000  0.000  0.000  0.000  0.000  0.166
   52  0.000  0.000  0.000  0.001  0.008  0.014  0.003  0.003  0.005  0.000  0.001  0.001  0.000  0.000  0.000  0.001  0.036
   53  0.000  0.000  0.000  0.001  0.007  0.014  0.002  0.003  0.005  0.000  0.001  0.001  0.000  0.000  0.000  0.001  0.036
   54  0.000  0.000  0.000  0.000  0.000  0.001  0.000  0.000  0.000  0.000  0.000  0.000  0.000  0.000  0.000  0.000  0.003
   55  0.000  0.000  0.000  0.000  0.005  0.001  0.000  0.002  0.000  0.000  0.000  0.000  0.000  0.000  0.000  0.000  0.009
   56  0.000  0.000  0.000  0.000  0.004  0.002  0.000  0.002  0.000  0.000  0.000  0.000  0.000  0.000  0.000  0.000  0.009
   57  0.000  0.000  0.000  0.000  0.001  0.000  0.000  0.000  0.000  0.000  0.000  0.000  0.000  0.000  0.000  0.000  0.002
   58  0.000  0.000  0.000  0.000  0.000  0.000  0.000  0.000  0.000  0.000  0.000  0.000  0.000  0.000  0.000  0.000  0.001
   59  0.000  0.000  0.000  0.000  0.000  0.000  0.000  0.000  0.000  0.000  0.000  0.000  0.000  0.000  0.000  0.000  0.000
   60  0.000  0.000  0.000  0.000  0.000  0.000  0.000  0.000  0.000  0.000  0.000  0.000  0.000  0.000  0.000  0.000  0.000
tot    0.003  0.052  0.038  0.042  0.231  0.287  0.061  0.143  0.070  0.000  0.002  0.003  0.001  0.001  0.001  0.002  0.935
```

In LAK+U, on a 4×3×3 mesh, the highest filled level is at 3.2149 eV. The settings and the last cycles are below, and then, as a sample of VASP's projections, those of the highest filled band of spin up at the first k-point. The atoms are 42 O, 12 V, 4 Nb, 2 Sn, in that order.

```
ENCUT = 500
ISMEAR = 0
SIGMA = 0.03
ISPIN = 2
LDAU = True
LDAUL = -1 2 -1 -1
LDAUU = 0.0 2.6 0.0 0.0
METAGGA = LAK
LORBIT = 1
RWIGS = 0.85 1.45 1.45 1.39

       N       E                     dE             d eps       ncg     rms          rms(c)
DAV:  24    -0.253852609042E+03   -0.64148E-04   -0.43291E-04 19064   0.120E-01    0.241E-02
DAV:  25    -0.253852634511E+03   -0.25469E-04   -0.24469E-04 18656   0.105E-01
   1 F= -.25385263E+03 E0= -.25385263E+03  d E =-.818928E-40  mag=     3.9998

band   246 # energy    3.16503345 # occ.  1.00000000
ion      s     py     pz     px    dxy    dyz    dz2    dxz  x2-y2  fy3x2   fxyz   fyz2    fz3   fxz2   fzx2    fx3    tot
    1  0.000  0.000  0.000  0.000  0.000  0.000  0.000  0.000  0.000  0.000  0.000  0.000  0.000  0.000  0.000  0.000  0.000
    2  0.000  0.001  0.001  0.000  0.000  0.000  0.000  0.000  0.000  0.000  0.000  0.000  0.000  0.000  0.000  0.000  0.001
    3  0.000  0.001  0.001  0.000  0.000  0.000  0.000  0.000  0.000  0.000  0.000  0.000  0.000  0.000  0.000  0.000  0.002
    4  0.000  0.000  0.000  0.000  0.000  0.000  0.000  0.000  0.000  0.000  0.000  0.000  0.000  0.000  0.000  0.000  0.000
    5  0.000  0.000  0.000  0.000  0.000  0.000  0.000  0.000  0.000  0.000  0.000  0.000  0.000  0.000  0.000  0.000  0.000
    6  0.000  0.000  0.001  0.000  0.000  0.000  0.000  0.000  0.000  0.000  0.000  0.000  0.000  0.000  0.000  0.000  0.001
    7  0.000  0.000  0.000  0.000  0.000  0.000  0.000  0.000  0.000  0.000  0.000  0.000  0.000  0.000  0.000  0.000  0.000
    8  0.000  0.000  0.000  0.000  0.000  0.000  0.000  0.000  0.000  0.000  0.000  0.000  0.000  0.000  0.000  0.000  0.000
    9  0.000  0.002  0.001  0.002  0.000  0.000  0.000  0.000  0.000  0.000  0.000  0.000  0.000  0.000  0.000  0.000  0.004
   10  0.000  0.001  0.000  0.004  0.000  0.000  0.000  0.000  0.000  0.000  0.000  0.000  0.000  0.000  0.000  0.000  0.005
   11  0.000  0.000  0.000  0.001  0.000  0.000  0.000  0.000  0.000  0.000  0.000  0.000  0.000  0.000  0.000  0.000  0.001
   12  0.000  0.000  0.000  0.000  0.000  0.000  0.000  0.000  0.000  0.000  0.000  0.000  0.000  0.000  0.000  0.000  0.000
   13  0.000  0.000  0.000  0.000  0.000  0.000  0.000  0.000  0.000  0.000  0.000  0.000  0.000  0.000  0.000  0.000  0.000
   14  0.000  0.000  0.001  0.000  0.000  0.000  0.000  0.000  0.000  0.000  0.000  0.000  0.000  0.000  0.000  0.000  0.001
   15  0.000  0.001  0.001  0.000  0.000  0.000  0.000  0.000  0.000  0.000  0.000  0.000  0.000  0.000  0.000  0.000  0.002
   16  0.000  0.000  0.000  0.000  0.000  0.000  0.000  0.000  0.000  0.000  0.000  0.000  0.000  0.000  0.000  0.000  0.000
   17  0.000  0.000  0.000  0.000  0.000  0.000  0.000  0.000  0.000  0.000  0.000  0.000  0.000  0.000  0.000  0.000  0.000
   18  0.000  0.000  0.000  0.000  0.000  0.000  0.000  0.000  0.000  0.000  0.000  0.000  0.000  0.000  0.000  0.000  0.001
   19  0.000  0.000  0.000  0.000  0.000  0.000  0.000  0.000  0.000  0.000  0.000  0.000  0.000  0.000  0.000  0.000  0.000
   20  0.000  0.000  0.000  0.000  0.000  0.000  0.000  0.000  0.000  0.000  0.000  0.000  0.000  0.000  0.000  0.000  0.000
   21  0.000  0.000  0.000  0.000  0.000  0.000  0.000  0.000  0.000  0.000  0.000  0.000  0.000  0.000  0.000  0.000  0.000
   22  0.000  0.000  0.001  0.000  0.000  0.000  0.000  0.000  0.000  0.000  0.000  0.000  0.000  0.000  0.000  0.000  0.001
   23  0.000  0.000  0.000  0.000  0.000  0.000  0.000  0.000  0.000  0.000  0.000  0.000  0.000  0.000  0.000  0.000  0.001
   24  0.000  0.000  0.000  0.000  0.000  0.000  0.000  0.000  0.000  0.000  0.000  0.000  0.000  0.000  0.000  0.000  0.000
   25  0.000  0.002  0.000  0.002  0.000  0.000  0.000  0.000  0.000  0.000  0.000  0.000  0.000  0.000  0.000  0.000  0.004
   26  0.000  0.001  0.000  0.004  0.000  0.000  0.000  0.000  0.000  0.000  0.000  0.000  0.000  0.000  0.000  0.000  0.005
   27  0.000  0.000  0.001  0.000  0.000  0.000  0.000  0.000  0.000  0.000  0.000  0.000  0.000  0.000  0.000  0.000  0.001
   28  0.000  0.000  0.000  0.000  0.000  0.000  0.000  0.000  0.000  0.000  0.000  0.000  0.000  0.000  0.000  0.000  0.000
   29  0.000  0.000  0.004  0.012  0.000  0.000  0.000  0.000  0.000  0.000  0.000  0.000  0.000  0.000  0.000  0.000  0.016
   30  0.000  0.001  0.003  0.001  0.000  0.000  0.000  0.000  0.000  0.000  0.000  0.000  0.000  0.000  0.000  0.000  0.005
   31  0.000  0.000  0.004  0.014  0.000  0.000  0.000  0.000  0.000  0.000  0.000  0.000  0.000  0.000  0.000  0.000  0.019
   32  0.000  0.001  0.003  0.002  0.000  0.000  0.000  0.000  0.000  0.000  0.000  0.000  0.000  0.000  0.000  0.000  0.006
   33  0.000  0.004  0.014  0.000  0.000  0.000  0.000  0.000  0.000  0.000  0.000  0.000  0.000  0.000  0.000  0.000  0.019
   34  0.000  0.002  0.000  0.000  0.000  0.000  0.000  0.000  0.000  0.000  0.000  0.000  0.000  0.000  0.000  0.000  0.002
   35  0.000  0.004  0.016  0.001  0.000  0.000  0.000  0.000  0.000  0.000  0.000  0.000  0.000  0.000  0.000  0.000  0.021
   36  0.000  0.002  0.000  0.000  0.000  0.000  0.000  0.000  0.000  0.000  0.000  0.000  0.000  0.000  0.000  0.000  0.002
   37  0.000  0.008  0.000  0.001  0.000  0.000  0.000  0.000  0.000  0.000  0.000  0.000  0.000  0.000  0.000  0.000  0.009
   38  0.000  0.001  0.000  0.001  0.000  0.000  0.000  0.000  0.000  0.000  0.000  0.000  0.000  0.000  0.000  0.000  0.002
   39  0.000  0.007  0.000  0.001  0.000  0.000  0.000  0.000  0.000  0.000  0.000  0.000  0.000  0.000  0.000  0.000  0.009
   40  0.000  0.001  0.000  0.000  0.000  0.000  0.000  0.000  0.000  0.000  0.000  0.000  0.000  0.000  0.000  0.000  0.002
   41  0.000  0.000  0.001  0.000  0.000  0.000  0.000  0.000  0.000  0.000  0.000  0.000  0.000  0.000  0.000  0.000  0.001
   42  0.000  0.000  0.001  0.000  0.000  0.000  0.000  0.000  0.000  0.000  0.000  0.000  0.000  0.000  0.000  0.000  0.001
   43  0.000  0.000  0.000  0.000  0.000  0.002  0.000  0.000  0.000  0.000  0.000  0.000  0.000  0.000  0.000  0.000  0.002
   44  0.000  0.000  0.000  0.000  0.001  0.000  0.000  0.001  0.001  0.000  0.000  0.000  0.000  0.000  0.000  0.000  0.005
   45  0.000  0.001  0.000  0.000  0.001  0.006  0.002  0.004  0.001  0.000  0.000  0.000  0.000  0.000  0.000  0.000  0.016
   46  0.000  0.000  0.000  0.001  0.000  0.002  0.003  0.001  0.002  0.000  0.000  0.000  0.000  0.000  0.000  0.000  0.009
   47  0.000  0.001  0.000  0.000  0.000  0.007  0.003  0.003  0.001  0.000  0.000  0.000  0.000  0.000  0.000  0.000  0.015
   48  0.000  0.000  0.000  0.001  0.000  0.001  0.003  0.001  0.002  0.000  0.000  0.000  0.000  0.000  0.000  0.000  0.009
   49  0.000  0.000  0.000  0.000  0.000  0.002  0.000  0.000  0.000  0.000  0.000  0.000  0.000  0.000  0.000  0.000  0.002
   50  0.000  0.000  0.000  0.000  0.149  0.129  0.016  0.005  0.037  0.000  0.000  0.000  0.000  0.000  0.000  0.000  0.337
   51  0.000  0.000  0.000  0.000  0.004  0.013  0.002  0.269  0.023  0.000  0.000  0.000  0.000  0.000  0.000  0.000  0.310
   52  0.000  0.000  0.000  0.001  0.005  0.012  0.001  0.005  0.003  0.000  0.001  0.001  0.000  0.000  0.000  0.001  0.030
   53  0.000  0.000  0.000  0.001  0.004  0.012  0.001  0.005  0.004  0.000  0.001  0.001  0.000  0.000  0.000  0.001  0.030
   54  0.000  0.000  0.000  0.000  0.000  0.000  0.000  0.000  0.000  0.000  0.000  0.000  0.000  0.000  0.000  0.000  0.001
   55  0.000  0.000  0.000  0.000  0.004  0.000  0.001  0.001  0.000  0.000  0.000  0.000  0.000  0.000  0.000  0.000  0.006
   56  0.000  0.000  0.000  0.000  0.003  0.001  0.001  0.001  0.000  0.000  0.000  0.000  0.000  0.000  0.000  0.000  0.007
   57  0.000  0.000  0.000  0.000  0.001  0.000  0.000  0.001  0.001  0.000  0.000  0.000  0.000  0.000  0.000  0.000  0.003
   58  0.000  0.000  0.000  0.000  0.000  0.000  0.000  0.000  0.000  0.000  0.000  0.000  0.000  0.000  0.000  0.000  0.001
   59  0.000  0.000  0.000  0.000  0.000  0.000  0.000  0.000  0.000  0.000  0.000  0.000  0.000  0.000  0.000  0.000  0.000
   60  0.000  0.000  0.000  0.000  0.000  0.000  0.000  0.000  0.000  0.000  0.000  0.000  0.000  0.000  0.000  0.000  0.000
tot    0.003  0.042  0.055  0.052  0.174  0.188  0.034  0.296  0.076  0.000  0.002  0.003  0.001  0.001  0.002  0.002  0.930
```

The filled states of r²SCAN+U, per eV and atom, summed from VASP's projections with a Gaussian of standard deviation 0.15 eV, and the two spectra in barns per eV and atom, are below. Rows with next to no filled states are left out.

| Binding energy (eV) | O s | O p | V s | V p | V d | V f | Nb s | Nb p | Nb d | Nb f | Sn s | Sn p | Sn d | At 1.5 keV | At 6 keV |
| --- | --- | --- | --- | --- | --- | --- | --- | --- | --- | --- | --- | --- | --- | --- | --- |
| -0.4 | 0.000 | 0.000 | 0.000 | 0.000 | 0.001 | 0.000 | 0.000 | 0.000 | 0.000 | 0.000 | 0.000 | 0.000 | 0.000 | 2.59 | 0.0141 |
| -0.2 | 0.000 | 0.005 | 0.000 | 0.000 | 0.026 | 0.000 | 0.000 | 0.000 | 0.001 | 0.000 | 0.000 | 0.000 | 0.000 | 8.05 | 0.0441 |
| 0.0 | 0.000 | 0.020 | 0.000 | 0.001 | 0.111 | 0.001 | 0.000 | 0.000 | 0.002 | 0.000 | 0.000 | 0.000 | 0.000 | 13.8 | 0.0756 |
| 0.2 | 0.000 | 0.016 | 0.000 | 0.001 | 0.095 | 0.001 | 0.000 | 0.000 | 0.002 | 0.000 | 0.000 | 0.000 | 0.000 | 13 | 0.0715 |
| 0.4 | 0.000 | 0.003 | 0.000 | 0.000 | 0.017 | 0.000 | 0.000 | 0.000 | 0.000 | 0.000 | 0.000 | 0.000 | 0.000 | 6.82 | 0.0373 |
| 0.6 | 0.000 | 0.000 | 0.000 | 0.000 | 0.001 | 0.000 | 0.000 | 0.000 | 0.000 | 0.000 | 0.000 | 0.000 | 0.000 | 1.98 | 0.0108 |
| 1.4 | 0.000 | 0.013 | 0.000 | 0.000 | 0.000 | 0.001 | 0.000 | 0.000 | 0.000 | 0.000 | 0.000 | 0.000 | 0.000 | 7.37 | 0.0697 |
| 1.6 | 0.000 | 0.124 | 0.000 | 0.002 | 0.004 | 0.007 | 0.000 | 0.001 | 0.001 | 0.001 | 0.000 | 0.000 | 0.000 | 22.5 | 0.218 |
| 1.8 | 0.001 | 0.390 | 0.001 | 0.007 | 0.012 | 0.022 | 0.000 | 0.002 | 0.003 | 0.003 | 0.000 | 0.000 | 0.001 | 46.6 | 0.469 |
| 2.0 | 0.002 | 0.601 | 0.002 | 0.012 | 0.018 | 0.032 | 0.001 | 0.004 | 0.004 | 0.005 | 0.000 | 0.000 | 0.001 | 71.7 | 0.756 |
| 2.2 | 0.002 | 0.700 | 0.002 | 0.017 | 0.026 | 0.035 | 0.001 | 0.005 | 0.006 | 0.007 | 0.000 | 0.001 | 0.002 | 90.6 | 1 |
| 2.4 | 0.003 | 0.707 | 0.003 | 0.021 | 0.034 | 0.032 | 0.001 | 0.006 | 0.007 | 0.008 | 0.000 | 0.001 | 0.003 | 101 | 1.17 |
| 2.6 | 0.003 | 0.632 | 0.004 | 0.026 | 0.040 | 0.025 | 0.001 | 0.006 | 0.009 | 0.007 | 0.000 | 0.001 | 0.003 | 105 | 1.26 |
| 2.8 | 0.003 | 0.558 | 0.004 | 0.032 | 0.045 | 0.018 | 0.001 | 0.006 | 0.011 | 0.006 | 0.000 | 0.001 | 0.003 | 107 | 1.34 |
| 3.0 | 0.003 | 0.530 | 0.005 | 0.037 | 0.055 | 0.014 | 0.001 | 0.006 | 0.014 | 0.005 | 0.000 | 0.001 | 0.003 | 111 | 1.43 |
| 3.2 | 0.004 | 0.513 | 0.005 | 0.038 | 0.068 | 0.012 | 0.001 | 0.006 | 0.017 | 0.005 | 0.001 | 0.002 | 0.003 | 113 | 1.49 |
| 3.4 | 0.004 | 0.460 | 0.006 | 0.036 | 0.073 | 0.010 | 0.002 | 0.005 | 0.019 | 0.004 | 0.000 | 0.002 | 0.003 | 113 | 1.52 |
| 3.6 | 0.004 | 0.429 | 0.007 | 0.034 | 0.081 | 0.008 | 0.002 | 0.005 | 0.020 | 0.004 | 0.000 | 0.001 | 0.003 | 114 | 1.58 |
| 3.8 | 0.004 | 0.399 | 0.009 | 0.029 | 0.092 | 0.008 | 0.003 | 0.004 | 0.021 | 0.004 | 0.000 | 0.001 | 0.004 | 123 | 1.77 |
| 4.0 | 0.004 | 0.436 | 0.016 | 0.027 | 0.121 | 0.010 | 0.004 | 0.005 | 0.026 | 0.005 | 0.000 | 0.001 | 0.006 | 142 | 2.14 |
| 4.2 | 0.005 | 0.519 | 0.025 | 0.028 | 0.163 | 0.012 | 0.005 | 0.007 | 0.034 | 0.006 | 0.000 | 0.001 | 0.008 | 164 | 2.53 |
| 4.4 | 0.005 | 0.533 | 0.026 | 0.028 | 0.185 | 0.013 | 0.004 | 0.010 | 0.036 | 0.007 | 0.000 | 0.002 | 0.007 | 172 | 2.67 |
| 4.6 | 0.003 | 0.481 | 0.022 | 0.028 | 0.180 | 0.011 | 0.003 | 0.011 | 0.033 | 0.005 | 0.000 | 0.002 | 0.004 | 166 | 2.57 |
| 4.8 | 0.003 | 0.467 | 0.020 | 0.028 | 0.192 | 0.011 | 0.002 | 0.011 | 0.032 | 0.004 | 0.000 | 0.002 | 0.002 | 159 | 2.4 |
| 5.0 | 0.002 | 0.488 | 0.019 | 0.029 | 0.222 | 0.012 | 0.002 | 0.010 | 0.036 | 0.003 | 0.000 | 0.003 | 0.002 | 153 | 2.26 |
| 5.2 | 0.002 | 0.442 | 0.016 | 0.023 | 0.209 | 0.010 | 0.003 | 0.007 | 0.042 | 0.002 | 0.000 | 0.003 | 0.001 | 146 | 2.16 |
| 5.4 | 0.001 | 0.361 | 0.017 | 0.017 | 0.160 | 0.008 | 0.003 | 0.004 | 0.045 | 0.002 | 0.000 | 0.005 | 0.001 | 140 | 2.32 |
| 5.6 | 0.001 | 0.356 | 0.030 | 0.017 | 0.146 | 0.010 | 0.008 | 0.003 | 0.041 | 0.002 | 0.000 | 0.013 | 0.000 | 145 | 2.81 |
| 5.8 | 0.001 | 0.401 | 0.037 | 0.024 | 0.180 | 0.015 | 0.014 | 0.003 | 0.037 | 0.002 | 0.000 | 0.019 | 0.000 | 155 | 3.23 |
| 6.0 | 0.001 | 0.380 | 0.031 | 0.026 | 0.188 | 0.015 | 0.010 | 0.003 | 0.045 | 0.002 | 0.000 | 0.018 | 0.000 | 154 | 3.1 |
| 6.2 | 0.001 | 0.316 | 0.022 | 0.023 | 0.160 | 0.013 | 0.004 | 0.002 | 0.050 | 0.002 | 0.000 | 0.018 | 0.000 | 137 | 2.51 |
| 6.4 | 0.001 | 0.217 | 0.011 | 0.015 | 0.099 | 0.008 | 0.001 | 0.001 | 0.057 | 0.001 | 0.000 | 0.012 | 0.000 | 109 | 1.77 |
| 6.6 | 0.000 | 0.135 | 0.007 | 0.009 | 0.047 | 0.004 | 0.001 | 0.001 | 0.059 | 0.001 | 0.000 | 0.003 | 0.000 | 75.2 | 1.08 |
| 6.8 | 0.000 | 0.051 | 0.003 | 0.003 | 0.015 | 0.001 | 0.001 | 0.000 | 0.026 | 0.000 | 0.000 | 0.000 | 0.000 | 40.3 | 0.53 |
| 7.0 | 0.000 | 0.005 | 0.000 | 0.000 | 0.001 | 0.000 | 0.000 | 0.000 | 0.002 | 0.000 | 0.000 | 0.000 | 0.000 | 14.5 | 0.183 |
| 7.8 | 0.001 | 0.007 | 0.000 | 0.001 | 0.002 | 0.000 | 0.000 | 0.000 | 0.001 | 0.000 | 0.004 | 0.000 | 0.000 | 17.6 | 0.856 |
| 8.0 | 0.004 | 0.044 | 0.003 | 0.004 | 0.013 | 0.002 | 0.000 | 0.001 | 0.003 | 0.000 | 0.030 | 0.000 | 0.000 | 35.5 | 1.74 |
| 8.2 | 0.005 | 0.060 | 0.004 | 0.005 | 0.018 | 0.003 | 0.000 | 0.001 | 0.004 | 0.001 | 0.041 | 0.000 | 0.000 | 39.7 | 1.94 |
| 8.4 | 0.001 | 0.016 | 0.001 | 0.001 | 0.005 | 0.001 | 0.000 | 0.000 | 0.001 | 0.000 | 0.011 | 0.000 | 0.000 | 24.5 | 1.2 |
| 8.6 | 0.000 | 0.001 | 0.000 | 0.000 | 0.000 | 0.000 | 0.000 | 0.000 | 0.000 | 0.000 | 0.001 | 0.000 | 0.000 | 8.36 | 0.411 |
| 17.4 | 0.005 | 0.000 | 0.000 | 0.000 | 0.000 | 0.000 | 0.000 | 0.000 | 0.000 | 0.000 | 0.000 | 0.000 | 0.001 | 43.3 | 0.751 |
| 17.6 | 0.046 | 0.000 | 0.000 | 0.002 | 0.002 | 0.001 | 0.000 | 0.002 | 0.002 | 0.000 | 0.000 | 0.000 | 0.010 | 124 | 2.16 |
| 17.8 | 0.122 | 0.001 | 0.002 | 0.006 | 0.007 | 0.002 | 0.001 | 0.004 | 0.005 | 0.001 | 0.000 | 0.000 | 0.026 | 243 | 4.3 |
| 18.0 | 0.214 | 0.001 | 0.003 | 0.014 | 0.017 | 0.004 | 0.001 | 0.005 | 0.006 | 0.001 | 0.000 | 0.000 | 0.033 | 371 | 6.76 |
| 18.2 | 0.327 | 0.001 | 0.004 | 0.025 | 0.028 | 0.008 | 0.002 | 0.009 | 0.009 | 0.002 | 0.000 | 0.000 | 0.021 | 502 | 9.5 |
| 18.4 | 0.505 | 0.001 | 0.008 | 0.046 | 0.055 | 0.014 | 0.001 | 0.010 | 0.006 | 0.003 | 0.000 | 0.000 | 0.004 | 651 | 12.7 |
| 18.6 | 0.730 | 0.002 | 0.015 | 0.062 | 0.076 | 0.020 | 0.001 | 0.018 | 0.005 | 0.005 | 0.000 | 0.002 | 0.001 | 774 | 15.4 |
| 18.8 | 0.654 | 0.002 | 0.017 | 0.048 | 0.058 | 0.016 | 0.002 | 0.017 | 0.007 | 0.005 | 0.000 | 0.006 | 0.001 | 809 | 16.3 |
| 19.0 | 0.631 | 0.002 | 0.020 | 0.045 | 0.054 | 0.015 | 0.003 | 0.008 | 0.011 | 0.003 | 0.000 | 0.008 | 0.001 | 795 | 16.1 |
| 19.2 | 0.686 | 0.001 | 0.030 | 0.044 | 0.051 | 0.020 | 0.005 | 0.005 | 0.019 | 0.002 | 0.001 | 0.005 | 0.001 | 748 | 15.3 |
| 19.4 | 0.530 | 0.001 | 0.037 | 0.024 | 0.028 | 0.020 | 0.007 | 0.003 | 0.015 | 0.002 | 0.002 | 0.002 | 0.001 | 612 | 12.8 |
| 19.6 | 0.302 | 0.001 | 0.027 | 0.010 | 0.011 | 0.014 | 0.006 | 0.001 | 0.005 | 0.001 | 0.004 | 0.001 | 0.000 | 415 | 8.93 |
| 19.8 | 0.167 | 0.001 | 0.015 | 0.005 | 0.005 | 0.007 | 0.003 | 0.001 | 0.001 | 0.000 | 0.008 | 0.000 | 0.000 | 241 | 5.37 |
| 20.0 | 0.077 | 0.000 | 0.007 | 0.002 | 0.002 | 0.003 | 0.001 | 0.000 | 0.000 | 0.000 | 0.005 | 0.000 | 0.000 | 119 | 2.73 |
| 20.2 | 0.012 | 0.000 | 0.001 | 0.000 | 0.000 | 0.001 | 0.000 | 0.000 | 0.000 | 0.000 | 0.001 | 0.000 | 0.000 | 44.5 | 1.04 |
| 20.4 | 0.000 | 0.000 | 0.000 | 0.000 | 0.000 | 0.000 | 0.000 | 0.000 | 0.000 | 0.000 | 0.000 | 0.000 | 0.000 | 11 | 0.261 |
| 21.4 | 0.000 | 0.000 | 0.000 | 0.000 | 0.000 | 0.000 | 0.000 | 0.000 | 0.000 | 0.000 | 0.000 | 0.000 | 0.020 | 350 | 4.61 |
| 21.6 | 0.000 | 0.000 | 0.000 | 0.000 | 0.000 | 0.000 | 0.000 | 0.000 | 0.000 | 0.000 | 0.000 | 0.000 | 0.235 | 845 | 11.1 |
| 21.8 | 0.000 | 0.001 | 0.000 | 0.000 | 0.000 | 0.000 | 0.000 | 0.000 | 0.000 | 0.000 | 0.000 | 0.000 | 0.507 | 1120 | 14.8 |
| 22.0 | 0.000 | 0.000 | 0.000 | 0.000 | 0.000 | 0.000 | 0.000 | 0.000 | 0.000 | 0.000 | 0.000 | 0.000 | 0.203 | 859 | 11.3 |
| 22.2 | 0.002 | 0.000 | 0.000 | 0.000 | 0.000 | 0.000 | 0.000 | 0.000 | 0.000 | 0.000 | 0.000 | 0.000 | 0.032 | 554 | 7.35 |
| 22.4 | 0.020 | 0.002 | 0.000 | 0.001 | 0.001 | 0.000 | 0.000 | 0.000 | 0.000 | 0.000 | 0.000 | 0.000 | 0.162 | 602 | 8.06 |
| 22.6 | 0.035 | 0.003 | 0.001 | 0.001 | 0.001 | 0.000 | 0.000 | 0.000 | 0.000 | 0.000 | 0.000 | 0.000 | 0.281 | 661 | 8.87 |
| 22.8 | 0.012 | 0.001 | 0.000 | 0.000 | 0.000 | 0.000 | 0.000 | 0.000 | 0.000 | 0.000 | 0.000 | 0.000 | 0.092 | 437 | 5.87 |
| 23.0 | 0.001 | 0.000 | 0.000 | 0.000 | 0.000 | 0.000 | 0.000 | 0.000 | 0.000 | 0.000 | 0.000 | 0.000 | 0.006 | 160 | 2.15 |
| 32.4 | 0.000 | 0.000 | 0.000 | 0.000 | 0.000 | 0.000 | 0.000 | 0.002 | 0.000 | 0.000 | 0.000 | 0.000 | 0.000 | 93.8 | 3.2 |
| 32.6 | 0.001 | 0.001 | 0.000 | 0.000 | 0.000 | 0.000 | 0.000 | 0.053 | 0.000 | 0.000 | 0.000 | 0.000 | 0.000 | 337 | 11.5 |
| 32.8 | 0.008 | 0.004 | 0.000 | 0.000 | 0.000 | 0.000 | 0.000 | 0.343 | 0.001 | 0.000 | 0.000 | 0.000 | 0.000 | 668 | 22.8 |
| 33.0 | 0.011 | 0.005 | 0.000 | 0.000 | 0.000 | 0.000 | 0.000 | 0.426 | 0.001 | 0.000 | 0.000 | 0.000 | 0.000 | 759 | 25.9 |
| 33.2 | 0.003 | 0.001 | 0.000 | 0.000 | 0.000 | 0.000 | 0.000 | 0.114 | 0.000 | 0.000 | 0.000 | 0.000 | 0.000 | 627 | 21.4 |
| 33.4 | 0.003 | 0.001 | 0.000 | 0.000 | 0.000 | 0.000 | 0.000 | 0.184 | 0.000 | 0.000 | 0.000 | 0.000 | 0.000 | 665 | 22.7 |
| 33.6 | 0.007 | 0.003 | 0.000 | 0.000 | 0.000 | 0.000 | 0.000 | 0.484 | 0.000 | 0.000 | 0.000 | 0.000 | 0.000 | 778 | 26.6 |
| 33.8 | 0.004 | 0.002 | 0.000 | 0.000 | 0.000 | 0.000 | 0.000 | 0.241 | 0.000 | 0.000 | 0.000 | 0.000 | 0.000 | 608 | 20.8 |
| 34.0 | 0.000 | 0.000 | 0.000 | 0.000 | 0.000 | 0.000 | 0.000 | 0.022 | 0.000 | 0.000 | 0.000 | 0.000 | 0.000 | 375 | 12.8 |

The peaks at 1.5 keV are below. A peak's place in LAK is the energy that has the same share of the electrons above it.

| Phase | Binding energy (eV) | In LAK (eV) | Height (b/eV per atom) | Made of |
| --- | --- | --- | --- | --- |
| S2389 | 0.1 ± <0.1 | 0.1 | 14.4 | V d 77% |
| S2389 | 4.4 ± 0.1 | 4.3 | 172 | O p 24%, Nb d 16%, V d 15%, Sn d 13%, V s 10% |
| S2389 | 5.9 ± 0.1 | 5.8 | 156 | Nb d 22%, O p 19%, V d 16%, V s 14%, Sn p 11% |
| S2389 | 8.1 ± 0.2 | 7.9 | 40.5 | Sn s 62% |
| S2389 | 18.8 ± 0.4 | 19.2 | 809 | O s 89% |
| S2389 | 21.8 ± 0.1 | 21.9 | 1120 | Sn d 100% |
| S2389 | 22.5 ± 0.1 | 22.6 | 662 | Sn d 96% |
| S2389 | 33.0 ± 0.1 | 33.1 | 759 | Nb p 99% |
| S2389 | 33.6 ± 0.2 | 33.8 | 778 | Nb p 99% |

### V3O7, a competing phase

In r²SCAN+U, on a 8×3×2 mesh, the highest filled level is at 3.1256 eV. The settings and the last cycles are below, and then, as a sample of VASP's projections, those of the highest filled band of spin up at the first k-point. The atoms are 42 O, 18 V, in that order.

```
ENCUT = 500
ISMEAR = 0
SIGMA = 0.03
ISPIN = 2
LDAU = True
LDAUL = -1 2
LDAUU = 0.0 2.6
METAGGA = R2SCAN
LORBIT = 1
RWIGS = 0.85 1.45

       N       E                     dE             d eps       ncg     rms          rms(c)
DAV:  33    -0.655589816698E+03   -0.13201E-03   -0.32189E-04 30630   0.131E-01    0.410E-02
DAV:  34    -0.655589815004E+03    0.16937E-05   -0.17640E-04 26340   0.126E-01
   1 F= -.65558982E+03 E0= -.65558982E+03  d E =-.945800E-16  mag=     6.0002

band   246 # energy    3.11798417 # occ.  1.00000000
ion      s     py     pz     px    dxy    dyz    dz2    dxz  x2-y2  fy3x2   fxyz   fyz2    fz3   fxz2   fzx2    fx3    tot
    1  0.000  0.000  0.022  0.000  0.000  0.000  0.000  0.000  0.000  0.000  0.000  0.000  0.000  0.000  0.000  0.000  0.023
    2  0.000  0.000  0.000  0.024  0.000  0.000  0.000  0.000  0.000  0.000  0.000  0.000  0.000  0.000  0.000  0.000  0.025
    3  0.000  0.000  0.000  0.001  0.000  0.000  0.000  0.000  0.000  0.000  0.000  0.000  0.000  0.000  0.000  0.000  0.001
    4  0.000  0.000  0.000  0.001  0.000  0.000  0.000  0.000  0.000  0.000  0.000  0.000  0.000  0.000  0.000  0.000  0.001
    5  0.000  0.000  0.000  0.006  0.000  0.000  0.000  0.000  0.000  0.000  0.000  0.000  0.000  0.000  0.000  0.000  0.007
    6  0.000  0.000  0.000  0.001  0.000  0.000  0.000  0.000  0.000  0.000  0.000  0.000  0.000  0.000  0.000  0.000  0.001
    7  0.000  0.000  0.000  0.001  0.000  0.000  0.000  0.000  0.000  0.000  0.000  0.000  0.000  0.000  0.000  0.000  0.001
    8  0.000  0.000  0.000  0.001  0.000  0.000  0.000  0.000  0.000  0.000  0.000  0.000  0.000  0.000  0.000  0.000  0.001
    9  0.000  0.000  0.004  0.000  0.000  0.000  0.000  0.000  0.000  0.000  0.000  0.000  0.000  0.000  0.000  0.000  0.004
   10  0.000  0.000  0.000  0.006  0.000  0.000  0.000  0.000  0.000  0.000  0.000  0.000  0.000  0.000  0.000  0.000  0.007
   11  0.000  0.001  0.000  0.000  0.000  0.000  0.000  0.000  0.000  0.000  0.000  0.000  0.000  0.000  0.000  0.000  0.001
   12  0.000  0.000  0.000  0.000  0.000  0.000  0.000  0.000  0.000  0.000  0.000  0.000  0.000  0.000  0.000  0.000  0.000
   13  0.000  0.000  0.000  0.001  0.000  0.000  0.000  0.000  0.000  0.000  0.000  0.000  0.000  0.000  0.000  0.000  0.001
   14  0.000  0.000  0.022  0.000  0.000  0.000  0.000  0.000  0.000  0.000  0.000  0.000  0.000  0.000  0.000  0.000  0.023
   15  0.000  0.000  0.022  0.000  0.000  0.000  0.000  0.000  0.000  0.000  0.000  0.000  0.000  0.000  0.000  0.000  0.023
   16  0.000  0.000  0.000  0.000  0.000  0.000  0.000  0.000  0.000  0.000  0.000  0.000  0.000  0.000  0.000  0.000  0.000
   17  0.000  0.000  0.000  0.000  0.000  0.000  0.000  0.000  0.000  0.000  0.000  0.000  0.000  0.000  0.000  0.000  0.000
   18  0.000  0.000  0.000  0.000  0.000  0.000  0.000  0.000  0.000  0.000  0.000  0.000  0.000  0.000  0.000  0.000  0.000
   19  0.000  0.000  0.004  0.000  0.000  0.000  0.000  0.000  0.000  0.000  0.000  0.000  0.000  0.000  0.000  0.000  0.004
   20  0.000  0.000  0.000  0.001  0.000  0.000  0.000  0.000  0.000  0.000  0.000  0.000  0.000  0.000  0.000  0.000  0.001
   21  0.000  0.001  0.000  0.000  0.000  0.000  0.000  0.000  0.000  0.000  0.000  0.000  0.000  0.000  0.000  0.000  0.001
   22  0.000  0.000  0.000  0.024  0.000  0.000  0.000  0.000  0.000  0.000  0.000  0.000  0.000  0.000  0.000  0.000  0.025
   23  0.000  0.000  0.002  0.002  0.000  0.000  0.000  0.000  0.000  0.000  0.000  0.000  0.000  0.000  0.000  0.000  0.004
   24  0.000  0.000  0.000  0.024  0.000  0.000  0.000  0.000  0.000  0.000  0.000  0.000  0.000  0.000  0.000  0.000  0.025
   25  0.000  0.000  0.000  0.001  0.000  0.000  0.000  0.000  0.000  0.000  0.000  0.000  0.000  0.000  0.000  0.000  0.001
   26  0.000  0.000  0.000  0.001  0.000  0.000  0.000  0.000  0.000  0.000  0.000  0.000  0.000  0.000  0.000  0.000  0.001
   27  0.000  0.000  0.000  0.006  0.000  0.000  0.000  0.000  0.000  0.000  0.000  0.000  0.000  0.000  0.000  0.000  0.007
   28  0.000  0.000  0.000  0.001  0.000  0.000  0.000  0.000  0.000  0.000  0.000  0.000  0.000  0.000  0.000  0.000  0.001
   29  0.000  0.000  0.004  0.000  0.000  0.000  0.000  0.000  0.000  0.000  0.000  0.000  0.000  0.000  0.000  0.000  0.004
   30  0.000  0.000  0.000  0.000  0.000  0.000  0.000  0.000  0.000  0.000  0.000  0.000  0.000  0.000  0.000  0.000  0.000
   31  0.000  0.000  0.002  0.002  0.000  0.000  0.000  0.000  0.000  0.000  0.000  0.000  0.000  0.000  0.000  0.000  0.004
   32  0.000  0.000  0.000  0.001  0.000  0.000  0.000  0.000  0.000  0.000  0.000  0.000  0.000  0.000  0.000  0.000  0.001
   33  0.000  0.000  0.000  0.001  0.000  0.000  0.000  0.000  0.000  0.000  0.000  0.000  0.000  0.000  0.000  0.000  0.001
   34  0.000  0.000  0.000  0.000  0.000  0.000  0.000  0.000  0.000  0.000  0.000  0.000  0.000  0.000  0.000  0.000  0.000
   35  0.000  0.000  0.002  0.002  0.000  0.000  0.000  0.000  0.000  0.000  0.000  0.000  0.000  0.000  0.000  0.000  0.004
   36  0.000  0.000  0.022  0.000  0.000  0.000  0.000  0.000  0.000  0.000  0.000  0.000  0.000  0.000  0.000  0.000  0.022
   37  0.000  0.000  0.002  0.002  0.000  0.000  0.000  0.000  0.000  0.000  0.000  0.000  0.000  0.000  0.000  0.000  0.004
   38  0.000  0.000  0.000  0.000  0.000  0.000  0.000  0.000  0.000  0.000  0.000  0.000  0.000  0.000  0.000  0.000  0.000
   39  0.000  0.000  0.000  0.024  0.000  0.000  0.000  0.000  0.000  0.000  0.000  0.000  0.000  0.000  0.000  0.000  0.025
   40  0.000  0.000  0.000  0.000  0.000  0.000  0.000  0.000  0.000  0.000  0.000  0.000  0.000  0.000  0.000  0.000  0.000
   41  0.000  0.000  0.000  0.006  0.000  0.000  0.000  0.000  0.000  0.000  0.000  0.000  0.000  0.000  0.000  0.000  0.007
   42  0.000  0.000  0.004  0.000  0.000  0.000  0.000  0.000  0.000  0.000  0.000  0.000  0.000  0.000  0.000  0.000  0.004
   43  0.001  0.000  0.000  0.000  0.000  0.000  0.001  0.003  0.000  0.000  0.000  0.000  0.002  0.000  0.002  0.000  0.009
   44  0.001  0.000  0.000  0.000  0.000  0.000  0.001  0.003  0.000  0.000  0.000  0.000  0.002  0.000  0.002  0.000  0.009
   45  0.000  0.000  0.000  0.000  0.000  0.000  0.001  0.080  0.000  0.000  0.000  0.000  0.000  0.000  0.000  0.000  0.081
   46  0.001  0.000  0.000  0.000  0.000  0.000  0.001  0.003  0.000  0.000  0.000  0.000  0.002  0.000  0.002  0.000  0.009
   47  0.000  0.000  0.000  0.000  0.000  0.000  0.000  0.005  0.002  0.000  0.000  0.000  0.000  0.000  0.000  0.000  0.008
   48  0.000  0.000  0.000  0.000  0.000  0.000  0.000  0.005  0.002  0.000  0.000  0.000  0.000  0.000  0.000  0.000  0.008
   49  0.001  0.000  0.000  0.000  0.000  0.000  0.002  0.123  0.004  0.000  0.000  0.000  0.000  0.000  0.000  0.000  0.131
   50  0.000  0.000  0.000  0.000  0.000  0.000  0.000  0.000  0.000  0.000  0.000  0.000  0.000  0.000  0.000  0.000  0.001
   51  0.000  0.000  0.000  0.000  0.000  0.000  0.001  0.080  0.000  0.000  0.000  0.000  0.000  0.000  0.000  0.000  0.081
   52  0.000  0.000  0.000  0.000  0.000  0.000  0.000  0.005  0.002  0.000  0.000  0.000  0.000  0.000  0.000  0.000  0.008
   53  0.000  0.000  0.000  0.000  0.000  0.000  0.000  0.000  0.000  0.000  0.000  0.000  0.000  0.000  0.000  0.000  0.001
   54  0.001  0.000  0.000  0.000  0.000  0.000  0.001  0.003  0.000  0.000  0.000  0.000  0.002  0.000  0.002  0.000  0.009
   55  0.000  0.000  0.000  0.000  0.000  0.000  0.000  0.005  0.002  0.000  0.000  0.000  0.000  0.000  0.000  0.000  0.008
   56  0.000  0.000  0.000  0.000  0.000  0.000  0.001  0.080  0.000  0.000  0.000  0.000  0.000  0.000  0.000  0.000  0.081
   57  0.000  0.000  0.000  0.000  0.000  0.000  0.001  0.080  0.000  0.000  0.000  0.000  0.000  0.000  0.000  0.000  0.081
   58  0.000  0.000  0.000  0.000  0.000  0.000  0.000  0.000  0.000  0.000  0.000  0.000  0.000  0.000  0.000  0.000  0.001
   59  0.001  0.000  0.000  0.000  0.000  0.000  0.002  0.123  0.004  0.000  0.000  0.000  0.000  0.000  0.000  0.000  0.131
   60  0.000  0.000  0.000  0.000  0.000  0.000  0.000  0.000  0.000  0.000  0.000  0.000  0.000  0.000  0.000  0.000  0.001
tot    0.009  0.003  0.122  0.140  0.002  0.002  0.011  0.599  0.017  0.000  0.000  0.000  0.008  0.001  0.008  0.002  0.924
```

In LAK+U, on a 8×3×2 mesh, the highest filled level is at 3.1596 eV. The settings and the last cycles are below, and then, as a sample of VASP's projections, those of the highest filled band of spin up at the first k-point. The atoms are 42 O, 18 V, in that order.

```
ENCUT = 500
ISMEAR = 0
SIGMA = 0.03
ISPIN = 2
LDAU = True
LDAUL = -1 2
LDAUU = 0.0 2.6
METAGGA = LAK
LORBIT = 1
RWIGS = 0.85 1.45

       N       E                     dE             d eps       ncg     rms          rms(c)
DAV:  25    -0.370791264970E+03   -0.65468E-03   -0.10458E-03 43020   0.133E-01    0.683E-02
DAV:  26    -0.370791267655E+03   -0.26846E-05   -0.40630E-04 32700   0.108E-01
   1 F= -.37079127E+03 E0= -.37079127E+03  d E =-.100606E-13  mag=     6.0000

band   246 # energy    3.14936199 # occ.  1.00000000
ion      s     py     pz     px    dxy    dyz    dz2    dxz  x2-y2  fy3x2   fxyz   fyz2    fz3   fxz2   fzx2    fx3    tot
    1  0.000  0.000  0.025  0.000  0.000  0.000  0.000  0.000  0.000  0.000  0.000  0.000  0.000  0.000  0.000  0.000  0.025
    2  0.000  0.000  0.001  0.025  0.000  0.000  0.000  0.000  0.000  0.000  0.000  0.000  0.000  0.000  0.000  0.000  0.026
    3  0.000  0.000  0.000  0.001  0.000  0.000  0.000  0.000  0.000  0.000  0.000  0.000  0.000  0.000  0.000  0.000  0.001
    4  0.000  0.000  0.000  0.001  0.000  0.000  0.000  0.000  0.000  0.000  0.000  0.000  0.000  0.000  0.000  0.000  0.001
    5  0.000  0.000  0.000  0.006  0.000  0.000  0.000  0.000  0.000  0.000  0.000  0.000  0.000  0.000  0.000  0.000  0.006
    6  0.000  0.000  0.000  0.001  0.000  0.000  0.000  0.000  0.000  0.000  0.000  0.000  0.000  0.000  0.000  0.000  0.001
    7  0.000  0.000  0.000  0.001  0.000  0.000  0.000  0.000  0.000  0.000  0.000  0.000  0.000  0.000  0.000  0.000  0.001
    8  0.000  0.000  0.000  0.001  0.000  0.000  0.000  0.000  0.000  0.000  0.000  0.000  0.000  0.000  0.000  0.000  0.001
    9  0.000  0.000  0.004  0.000  0.000  0.000  0.000  0.000  0.000  0.000  0.000  0.000  0.000  0.000  0.000  0.000  0.005
   10  0.000  0.000  0.000  0.006  0.000  0.000  0.000  0.000  0.000  0.000  0.000  0.000  0.000  0.000  0.000  0.000  0.006
   11  0.000  0.001  0.000  0.000  0.000  0.000  0.000  0.000  0.000  0.000  0.000  0.000  0.000  0.000  0.000  0.000  0.001
   12  0.000  0.000  0.000  0.000  0.000  0.000  0.000  0.000  0.000  0.000  0.000  0.000  0.000  0.000  0.000  0.000  0.000
   13  0.000  0.000  0.000  0.001  0.000  0.000  0.000  0.000  0.000  0.000  0.000  0.000  0.000  0.000  0.000  0.000  0.001
   14  0.000  0.000  0.025  0.000  0.000  0.000  0.000  0.000  0.000  0.000  0.000  0.000  0.000  0.000  0.000  0.000  0.025
   15  0.000  0.000  0.025  0.000  0.000  0.000  0.000  0.000  0.000  0.000  0.000  0.000  0.000  0.000  0.000  0.000  0.025
   16  0.000  0.000  0.000  0.000  0.000  0.000  0.000  0.000  0.000  0.000  0.000  0.000  0.000  0.000  0.000  0.000  0.000
   17  0.000  0.000  0.000  0.000  0.000  0.000  0.000  0.000  0.000  0.000  0.000  0.000  0.000  0.000  0.000  0.000  0.000
   18  0.000  0.000  0.000  0.000  0.000  0.000  0.000  0.000  0.000  0.000  0.000  0.000  0.000  0.000  0.000  0.000  0.000
   19  0.000  0.000  0.004  0.000  0.000  0.000  0.000  0.000  0.000  0.000  0.000  0.000  0.000  0.000  0.000  0.000  0.005
   20  0.000  0.000  0.000  0.001  0.000  0.000  0.000  0.000  0.000  0.000  0.000  0.000  0.000  0.000  0.000  0.000  0.001
   21  0.000  0.001  0.000  0.000  0.000  0.000  0.000  0.000  0.000  0.000  0.000  0.000  0.000  0.000  0.000  0.000  0.001
   22  0.000  0.000  0.001  0.025  0.000  0.000  0.000  0.000  0.000  0.000  0.000  0.000  0.000  0.000  0.000  0.000  0.026
   23  0.000  0.000  0.002  0.002  0.000  0.000  0.000  0.000  0.000  0.000  0.000  0.000  0.000  0.000  0.000  0.000  0.004
   24  0.000  0.000  0.001  0.025  0.000  0.000  0.000  0.000  0.000  0.000  0.000  0.000  0.000  0.000  0.000  0.000  0.026
   25  0.000  0.000  0.000  0.001  0.000  0.000  0.000  0.000  0.000  0.000  0.000  0.000  0.000  0.000  0.000  0.000  0.001
   26  0.000  0.000  0.000  0.001  0.000  0.000  0.000  0.000  0.000  0.000  0.000  0.000  0.000  0.000  0.000  0.000  0.001
   27  0.000  0.000  0.000  0.006  0.000  0.000  0.000  0.000  0.000  0.000  0.000  0.000  0.000  0.000  0.000  0.000  0.006
   28  0.000  0.000  0.000  0.001  0.000  0.000  0.000  0.000  0.000  0.000  0.000  0.000  0.000  0.000  0.000  0.000  0.001
   29  0.000  0.000  0.004  0.000  0.000  0.000  0.000  0.000  0.000  0.000  0.000  0.000  0.000  0.000  0.000  0.000  0.005
   30  0.000  0.000  0.000  0.000  0.000  0.000  0.000  0.000  0.000  0.000  0.000  0.000  0.000  0.000  0.000  0.000  0.000
   31  0.000  0.000  0.002  0.002  0.000  0.000  0.000  0.000  0.000  0.000  0.000  0.000  0.000  0.000  0.000  0.000  0.004
   32  0.000  0.000  0.000  0.001  0.000  0.000  0.000  0.000  0.000  0.000  0.000  0.000  0.000  0.000  0.000  0.000  0.001
   33  0.000  0.000  0.000  0.001  0.000  0.000  0.000  0.000  0.000  0.000  0.000  0.000  0.000  0.000  0.000  0.000  0.001
   34  0.000  0.000  0.000  0.000  0.000  0.000  0.000  0.000  0.000  0.000  0.000  0.000  0.000  0.000  0.000  0.000  0.000
   35  0.000  0.000  0.002  0.002  0.000  0.000  0.000  0.000  0.000  0.000  0.000  0.000  0.000  0.000  0.000  0.000  0.004
   36  0.000  0.000  0.024  0.000  0.000  0.000  0.000  0.000  0.000  0.000  0.000  0.000  0.000  0.000  0.000  0.000  0.025
   37  0.000  0.000  0.002  0.002  0.000  0.000  0.000  0.000  0.000  0.000  0.000  0.000  0.000  0.000  0.000  0.000  0.004
   38  0.000  0.000  0.000  0.000  0.000  0.000  0.000  0.000  0.000  0.000  0.000  0.000  0.000  0.000  0.000  0.000  0.000
   39  0.000  0.000  0.001  0.025  0.000  0.000  0.000  0.000  0.000  0.000  0.000  0.000  0.000  0.000  0.000  0.000  0.026
   40  0.000  0.000  0.000  0.000  0.000  0.000  0.000  0.000  0.000  0.000  0.000  0.000  0.000  0.000  0.000  0.000  0.000
   41  0.000  0.000  0.000  0.006  0.000  0.000  0.000  0.000  0.000  0.000  0.000  0.000  0.000  0.000  0.000  0.000  0.006
   42  0.000  0.000  0.004  0.000  0.000  0.000  0.000  0.000  0.000  0.000  0.000  0.000  0.000  0.000  0.000  0.000  0.005
   43  0.001  0.000  0.000  0.000  0.000  0.000  0.001  0.003  0.000  0.000  0.000  0.000  0.002  0.000  0.002  0.000  0.009
   44  0.001  0.000  0.000  0.000  0.000  0.000  0.001  0.003  0.000  0.000  0.000  0.000  0.002  0.000  0.002  0.000  0.009
   45  0.000  0.000  0.000  0.000  0.000  0.000  0.001  0.077  0.000  0.000  0.000  0.000  0.000  0.000  0.000  0.000  0.078
   46  0.001  0.000  0.000  0.000  0.000  0.000  0.001  0.003  0.000  0.000  0.000  0.000  0.002  0.000  0.002  0.000  0.009
   47  0.000  0.000  0.000  0.000  0.000  0.000  0.000  0.004  0.002  0.000  0.000  0.000  0.000  0.000  0.000  0.000  0.007
   48  0.000  0.000  0.000  0.000  0.000  0.000  0.000  0.004  0.002  0.000  0.000  0.000  0.000  0.000  0.000  0.000  0.007
   49  0.001  0.000  0.000  0.000  0.000  0.000  0.002  0.120  0.004  0.000  0.000  0.000  0.000  0.000  0.000  0.000  0.127
   50  0.000  0.000  0.000  0.000  0.000  0.000  0.000  0.000  0.000  0.000  0.000  0.000  0.000  0.000  0.000  0.000  0.001
   51  0.000  0.000  0.000  0.000  0.000  0.000  0.001  0.077  0.000  0.000  0.000  0.000  0.000  0.000  0.000  0.000  0.078
   52  0.000  0.000  0.000  0.000  0.000  0.000  0.000  0.004  0.002  0.000  0.000  0.000  0.000  0.000  0.000  0.000  0.007
   53  0.000  0.000  0.000  0.000  0.000  0.000  0.000  0.000  0.000  0.000  0.000  0.000  0.000  0.000  0.000  0.000  0.001
   54  0.001  0.000  0.000  0.000  0.000  0.000  0.001  0.003  0.000  0.000  0.000  0.000  0.002  0.000  0.002  0.000  0.009
   55  0.000  0.000  0.000  0.000  0.000  0.000  0.000  0.004  0.002  0.000  0.000  0.000  0.000  0.000  0.000  0.000  0.007
   56  0.000  0.000  0.000  0.000  0.000  0.000  0.001  0.077  0.000  0.000  0.000  0.000  0.000  0.000  0.000  0.000  0.078
   57  0.000  0.000  0.000  0.000  0.000  0.000  0.001  0.077  0.000  0.000  0.000  0.000  0.000  0.000  0.000  0.000  0.078
   58  0.000  0.000  0.000  0.000  0.000  0.000  0.000  0.000  0.000  0.000  0.000  0.000  0.000  0.000  0.000  0.000  0.001
   59  0.001  0.000  0.000  0.000  0.000  0.000  0.002  0.120  0.004  0.000  0.000  0.000  0.000  0.000  0.000  0.000  0.127
   60  0.000  0.000  0.000  0.000  0.000  0.000  0.000  0.000  0.000  0.000  0.000  0.000  0.000  0.000  0.000  0.000  0.001
tot    0.008  0.003  0.133  0.145  0.001  0.002  0.011  0.578  0.016  0.000  0.000  0.000  0.009  0.001  0.009  0.002  0.919
```

The filled states of r²SCAN+U, per eV and atom, summed from VASP's projections with a Gaussian of standard deviation 0.15 eV, and the two spectra in barns per eV and atom, are below. Rows with next to no filled states are left out.

| Binding energy (eV) | O s | O p | V s | V p | V d | V f | At 1.5 keV | At 6 keV |
| --- | --- | --- | --- | --- | --- | --- | --- | --- |
| -0.4 | 0.000 | 0.000 | 0.000 | 0.000 | 0.001 | 0.000 | 2.81 | 0.0181 |
| -0.2 | 0.000 | 0.010 | 0.000 | 0.001 | 0.028 | 0.001 | 8.73 | 0.0554 |
| 0.0 | 0.000 | 0.037 | 0.001 | 0.002 | 0.111 | 0.002 | 15.8 | 0.0981 |
| 0.2 | 0.000 | 0.035 | 0.001 | 0.003 | 0.117 | 0.002 | 17.6 | 0.107 |
| 0.4 | 0.000 | 0.018 | 0.000 | 0.002 | 0.071 | 0.001 | 13.7 | 0.0808 |
| 0.6 | 0.000 | 0.024 | 0.000 | 0.001 | 0.018 | 0.001 | 10.6 | 0.0632 |
| 0.8 | 0.000 | 0.104 | 0.000 | 0.001 | 0.009 | 0.005 | 13.9 | 0.0889 |
| 1.0 | 0.000 | 0.201 | 0.000 | 0.004 | 0.017 | 0.011 | 23.7 | 0.164 |
| 1.2 | 0.001 | 0.312 | 0.001 | 0.007 | 0.032 | 0.019 | 38.2 | 0.286 |
| 1.4 | 0.001 | 0.457 | 0.003 | 0.014 | 0.055 | 0.030 | 55.4 | 0.446 |
| 1.6 | 0.002 | 0.562 | 0.005 | 0.022 | 0.078 | 0.039 | 71.4 | 0.61 |
| 1.8 | 0.003 | 0.613 | 0.005 | 0.030 | 0.092 | 0.044 | 82.2 | 0.744 |
| 2.0 | 0.003 | 0.585 | 0.007 | 0.034 | 0.096 | 0.042 | 87.9 | 0.851 |
| 2.2 | 0.003 | 0.560 | 0.009 | 0.040 | 0.100 | 0.038 | 91 | 0.953 |
| 2.4 | 0.004 | 0.517 | 0.011 | 0.043 | 0.102 | 0.032 | 93.8 | 1.05 |
| 2.6 | 0.004 | 0.510 | 0.013 | 0.046 | 0.120 | 0.029 | 96.6 | 1.13 |
| 2.8 | 0.004 | 0.497 | 0.014 | 0.045 | 0.140 | 0.026 | 97.8 | 1.17 |
| 3.0 | 0.004 | 0.461 | 0.015 | 0.040 | 0.147 | 0.022 | 98.1 | 1.19 |
| 3.2 | 0.004 | 0.461 | 0.017 | 0.041 | 0.160 | 0.021 | 99.5 | 1.23 |
| 3.4 | 0.004 | 0.467 | 0.018 | 0.043 | 0.173 | 0.021 | 101 | 1.27 |
| 3.6 | 0.004 | 0.443 | 0.018 | 0.044 | 0.171 | 0.019 | 101 | 1.28 |
| 3.8 | 0.004 | 0.415 | 0.018 | 0.042 | 0.170 | 0.017 | 99.8 | 1.28 |
| 4.0 | 0.003 | 0.405 | 0.019 | 0.043 | 0.176 | 0.016 | 101 | 1.31 |
| 4.2 | 0.003 | 0.414 | 0.020 | 0.046 | 0.190 | 0.015 | 105 | 1.39 |
| 4.4 | 0.003 | 0.421 | 0.024 | 0.048 | 0.208 | 0.015 | 109 | 1.47 |
| 4.6 | 0.002 | 0.423 | 0.026 | 0.044 | 0.229 | 0.015 | 114 | 1.52 |
| 4.8 | 0.002 | 0.448 | 0.026 | 0.040 | 0.270 | 0.014 | 116 | 1.52 |
| 5.0 | 0.002 | 0.454 | 0.024 | 0.037 | 0.292 | 0.013 | 116 | 1.5 |
| 5.2 | 0.002 | 0.422 | 0.026 | 0.035 | 0.267 | 0.012 | 112 | 1.53 |
| 5.4 | 0.002 | 0.372 | 0.032 | 0.030 | 0.229 | 0.011 | 106 | 1.62 |
| 5.6 | 0.001 | 0.337 | 0.040 | 0.025 | 0.212 | 0.010 | 99.7 | 1.68 |
| 5.8 | 0.001 | 0.299 | 0.040 | 0.025 | 0.190 | 0.009 | 88.1 | 1.57 |
| 6.0 | 0.001 | 0.214 | 0.027 | 0.023 | 0.131 | 0.007 | 69.4 | 1.27 |
| 6.2 | 0.001 | 0.133 | 0.017 | 0.016 | 0.077 | 0.004 | 49.6 | 0.931 |
| 6.4 | 0.000 | 0.103 | 0.017 | 0.010 | 0.057 | 0.003 | 33.4 | 0.661 |
| 6.6 | 0.000 | 0.056 | 0.010 | 0.005 | 0.031 | 0.002 | 19.3 | 0.4 |
| 6.8 | 0.000 | 0.006 | 0.001 | 0.001 | 0.004 | 0.000 | 7.73 | 0.165 |
| 17.2 | 0.006 | 0.000 | 0.000 | 0.001 | 0.000 | 0.000 | 38.7 | 0.753 |
| 17.4 | 0.051 | 0.000 | 0.001 | 0.008 | 0.004 | 0.003 | 146 | 2.83 |
| 17.6 | 0.232 | 0.001 | 0.005 | 0.029 | 0.025 | 0.011 | 379 | 7.36 |
| 17.8 | 0.671 | 0.002 | 0.016 | 0.073 | 0.087 | 0.028 | 664 | 13 |
| 18.0 | 0.815 | 0.003 | 0.027 | 0.085 | 0.109 | 0.033 | 809 | 15.8 |
| 18.2 | 0.590 | 0.002 | 0.023 | 0.059 | 0.081 | 0.022 | 787 | 15.5 |
| 18.4 | 0.605 | 0.001 | 0.020 | 0.060 | 0.075 | 0.022 | 751 | 14.8 |
| 18.6 | 0.698 | 0.001 | 0.024 | 0.059 | 0.076 | 0.026 | 709 | 14 |
| 18.8 | 0.500 | 0.001 | 0.026 | 0.037 | 0.048 | 0.019 | 578 | 11.6 |
| 19.0 | 0.283 | 0.001 | 0.025 | 0.020 | 0.020 | 0.010 | 408 | 8.31 |
| 19.2 | 0.224 | 0.001 | 0.025 | 0.014 | 0.012 | 0.007 | 281 | 5.86 |
| 19.4 | 0.150 | 0.000 | 0.018 | 0.009 | 0.007 | 0.005 | 198 | 4.2 |
| 19.6 | 0.098 | 0.000 | 0.014 | 0.005 | 0.003 | 0.003 | 145 | 3.12 |
| 19.8 | 0.102 | 0.000 | 0.016 | 0.004 | 0.003 | 0.003 | 113 | 2.46 |
| 20.0 | 0.071 | 0.000 | 0.012 | 0.002 | 0.002 | 0.002 | 78 | 1.71 |
| 20.2 | 0.016 | 0.000 | 0.003 | 0.000 | 0.000 | 0.000 | 37.5 | 0.825 |
| 20.4 | 0.001 | 0.000 | 0.000 | 0.000 | 0.000 | 0.000 | 11.1 | 0.246 |

The peaks at 1.5 keV are below. A peak's place in LAK is the energy that has the same share of the electrons above it.

| Phase | Binding energy (eV) | In LAK (eV) | Height (b/eV per atom) | Made of |
| --- | --- | --- | --- | --- |
| V3O7 | 0.1 ± <0.1 | 0.1 | 17.6 | V d 75%, O p 13% |
| V3O7 | 4.9 ± 0.1 | 4.8 | 117 | V d 33%, O p 31%, V p 18%, V s 16% |
| V3O7 | 18.1 ± 0.5 | 18.6 | 809 | O s 92% |

### Nb2O5, a competing phase

In r²SCAN, on a 6×5×5 mesh, the highest filled level is at 4.3409 eV. The settings and the last cycles are below, and then, as a sample of VASP's projections, those of the highest filled band at the first k-point. The atoms are 10 O, 4 Nb, in that order.

```
ENCUT = 500
ISMEAR = 0
SIGMA = 0.03
METAGGA = R2SCAN
LORBIT = 1
RWIGS = 0.85 1.45

       N       E                     dE             d eps       ncg     rms          rms(c)
DAV:   7    -0.205310436061E+03    0.14014E-03   -0.49358E-04 16088   0.249E-01    0.898E-02
DAV:   8    -0.205310439776E+03   -0.37145E-05   -0.61726E-05 11208   0.523E-02
   1 F= -.20531044E+03 E0= -.20531044E+03  d E =-.169831E-52

band    56 # energy    4.34092880 # occ.  2.00000000
ion      s     py     pz     px    dxy    dyz    dz2    dxz  x2-y2  fy3x2   fxyz   fyz2    fz3   fxz2   fzx2    fx3    tot
    1  0.000  0.055  0.022  0.039  0.000  0.000  0.000  0.000  0.000  0.000  0.000  0.000  0.000  0.000  0.000  0.000  0.117
    2  0.000  0.055  0.022  0.039  0.000  0.000  0.000  0.000  0.000  0.000  0.000  0.000  0.000  0.000  0.000  0.000  0.117
    3  0.000  0.055  0.022  0.039  0.000  0.000  0.000  0.000  0.000  0.000  0.000  0.000  0.000  0.000  0.000  0.000  0.117
    4  0.000  0.055  0.022  0.039  0.000  0.000  0.000  0.000  0.000  0.000  0.000  0.000  0.000  0.000  0.000  0.000  0.117
    5  0.000  0.030  0.000  0.000  0.000  0.000  0.000  0.000  0.000  0.000  0.000  0.000  0.000  0.000  0.000  0.000  0.031
    6  0.000  0.030  0.000  0.000  0.000  0.000  0.000  0.000  0.000  0.000  0.000  0.000  0.000  0.000  0.000  0.000  0.031
    7  0.000  0.026  0.015  0.008  0.000  0.000  0.000  0.000  0.000  0.000  0.000  0.000  0.000  0.000  0.000  0.000  0.049
    8  0.000  0.026  0.015  0.008  0.000  0.000  0.000  0.000  0.000  0.000  0.000  0.000  0.000  0.000  0.000  0.000  0.049
    9  0.000  0.026  0.015  0.008  0.000  0.000  0.000  0.000  0.000  0.000  0.000  0.000  0.000  0.000  0.000  0.000  0.049
   10  0.000  0.026  0.015  0.008  0.000  0.000  0.000  0.000  0.000  0.000  0.000  0.000  0.000  0.000  0.000  0.000  0.049
   11  0.000  0.000  0.000  0.000  0.002  0.000  0.000  0.001  0.002  0.001  0.000  0.000  0.000  0.000  0.000  0.000  0.008
   12  0.000  0.000  0.000  0.000  0.002  0.000  0.000  0.001  0.002  0.001  0.000  0.000  0.000  0.000  0.000  0.000  0.008
   13  0.000  0.000  0.000  0.000  0.002  0.000  0.000  0.001  0.002  0.001  0.000  0.000  0.000  0.000  0.000  0.000  0.008
   14  0.000  0.000  0.000  0.000  0.002  0.000  0.000  0.001  0.002  0.001  0.000  0.000  0.000  0.000  0.000  0.000  0.008
tot    0.001  0.386  0.148  0.193  0.008  0.001  0.001  0.003  0.009  0.003  0.002  0.000  0.002  0.000  0.000  0.000  0.757
```

In LAK, on a 6×5×5 mesh, the highest filled level is at 4.4990 eV. The settings and the last cycles are below, and then, as a sample of VASP's projections, those of the highest filled band at the first k-point. The atoms are 10 O, 4 Nb, in that order.

```
ENCUT = 500
ISMEAR = 0
SIGMA = 0.03
METAGGA = LAK
LORBIT = 1
RWIGS = 0.85 1.45

       N       E                     dE             d eps       ncg     rms          rms(c)
DAV:   9    -0.330239511270E+02    0.14335E-04   -0.22298E-05  8208   0.526E-02    0.431E-02
DAV:  10    -0.330239517000E+02   -0.57305E-06   -0.10305E-05  8088   0.316E-02
   1 F= -.33023952E+02 E0= -.33023952E+02  d E =-.208410E-12

band    56 # energy    4.49895842 # occ.  2.00000000
ion      s     py     pz     px    dxy    dyz    dz2    dxz  x2-y2  fy3x2   fxyz   fyz2    fz3   fxz2   fzx2    fx3    tot
    1  0.000  0.055  0.022  0.040  0.000  0.000  0.000  0.000  0.000  0.000  0.000  0.000  0.000  0.000  0.000  0.000  0.118
    2  0.000  0.055  0.022  0.040  0.000  0.000  0.000  0.000  0.000  0.000  0.000  0.000  0.000  0.000  0.000  0.000  0.118
    3  0.000  0.055  0.022  0.040  0.000  0.000  0.000  0.000  0.000  0.000  0.000  0.000  0.000  0.000  0.000  0.000  0.118
    4  0.000  0.055  0.022  0.040  0.000  0.000  0.000  0.000  0.000  0.000  0.000  0.000  0.000  0.000  0.000  0.000  0.118
    5  0.000  0.030  0.000  0.000  0.000  0.000  0.000  0.000  0.000  0.000  0.000  0.000  0.000  0.000  0.000  0.000  0.031
    6  0.000  0.030  0.000  0.000  0.000  0.000  0.000  0.000  0.000  0.000  0.000  0.000  0.000  0.000  0.000  0.000  0.031
    7  0.000  0.025  0.014  0.008  0.000  0.000  0.000  0.000  0.000  0.000  0.000  0.000  0.000  0.000  0.000  0.000  0.048
    8  0.000  0.025  0.014  0.008  0.000  0.000  0.000  0.000  0.000  0.000  0.000  0.000  0.000  0.000  0.000  0.000  0.048
    9  0.000  0.025  0.014  0.008  0.000  0.000  0.000  0.000  0.000  0.000  0.000  0.000  0.000  0.000  0.000  0.000  0.048
   10  0.000  0.025  0.014  0.008  0.000  0.000  0.000  0.000  0.000  0.000  0.000  0.000  0.000  0.000  0.000  0.000  0.048
   11  0.000  0.000  0.000  0.000  0.002  0.000  0.000  0.001  0.002  0.001  0.000  0.000  0.000  0.000  0.000  0.000  0.008
   12  0.000  0.000  0.000  0.000  0.002  0.000  0.000  0.001  0.002  0.001  0.000  0.000  0.000  0.000  0.000  0.000  0.008
   13  0.000  0.000  0.000  0.000  0.002  0.000  0.000  0.001  0.002  0.001  0.000  0.000  0.000  0.000  0.000  0.000  0.008
   14  0.000  0.000  0.000  0.000  0.002  0.000  0.000  0.001  0.002  0.001  0.000  0.000  0.000  0.000  0.000  0.000  0.008
tot    0.001  0.383  0.147  0.196  0.008  0.001  0.001  0.003  0.008  0.003  0.002  0.000  0.001  0.000  0.000  0.000  0.754
```

The filled states of r²SCAN, per eV and atom, summed from VASP's projections with a Gaussian of standard deviation 0.15 eV, and the two spectra in barns per eV and atom, are below. Rows with next to no filled states are left out.

| Binding energy (eV) | O s | O p | O d | Nb s | Nb p | Nb d | Nb f | At 1.5 keV | At 6 keV |
| --- | --- | --- | --- | --- | --- | --- | --- | --- | --- |
| -0.4 | 0.000 | 0.001 | 0.000 | 0.000 | 0.000 | 0.000 | 0.000 | 1.51 | 0.0147 |
| -0.2 | 0.000 | 0.014 | 0.000 | 0.000 | 0.000 | 0.000 | 0.000 | 7.29 | 0.0749 |
| 0.0 | 0.000 | 0.107 | 0.000 | 0.000 | 0.001 | 0.004 | 0.002 | 23.4 | 0.254 |
| 0.2 | 0.000 | 0.347 | 0.000 | 0.000 | 0.005 | 0.013 | 0.010 | 52.3 | 0.597 |
| 0.4 | 0.001 | 0.633 | 0.000 | 0.001 | 0.011 | 0.031 | 0.021 | 85.1 | 1.02 |
| 0.6 | 0.002 | 0.704 | 0.000 | 0.002 | 0.015 | 0.043 | 0.027 | 108 | 1.38 |
| 0.8 | 0.002 | 0.639 | 0.000 | 0.002 | 0.017 | 0.045 | 0.030 | 121 | 1.65 |
| 1.0 | 0.002 | 0.624 | 0.000 | 0.003 | 0.021 | 0.055 | 0.032 | 134 | 1.97 |
| 1.2 | 0.003 | 0.613 | 0.000 | 0.004 | 0.028 | 0.065 | 0.032 | 152 | 2.42 |
| 1.4 | 0.003 | 0.605 | 0.001 | 0.006 | 0.036 | 0.077 | 0.031 | 175 | 2.98 |
| 1.6 | 0.004 | 0.651 | 0.001 | 0.009 | 0.046 | 0.097 | 0.032 | 196 | 3.46 |
| 1.8 | 0.004 | 0.631 | 0.001 | 0.010 | 0.045 | 0.108 | 0.030 | 202 | 3.63 |
| 2.0 | 0.005 | 0.525 | 0.001 | 0.011 | 0.037 | 0.096 | 0.024 | 194 | 3.54 |
| 2.2 | 0.005 | 0.482 | 0.001 | 0.014 | 0.035 | 0.095 | 0.022 | 184 | 3.4 |
| 2.4 | 0.005 | 0.430 | 0.001 | 0.014 | 0.030 | 0.097 | 0.019 | 178 | 3.27 |
| 2.6 | 0.005 | 0.406 | 0.001 | 0.013 | 0.028 | 0.107 | 0.016 | 176 | 3.16 |
| 2.8 | 0.004 | 0.382 | 0.001 | 0.013 | 0.027 | 0.110 | 0.014 | 175 | 3.11 |
| 3.0 | 0.004 | 0.361 | 0.001 | 0.015 | 0.025 | 0.108 | 0.013 | 174 | 3.12 |
| 3.2 | 0.004 | 0.350 | 0.001 | 0.017 | 0.023 | 0.113 | 0.012 | 179 | 3.23 |
| 3.4 | 0.005 | 0.362 | 0.001 | 0.019 | 0.023 | 0.127 | 0.012 | 191 | 3.45 |
| 3.6 | 0.005 | 0.400 | 0.001 | 0.023 | 0.026 | 0.150 | 0.013 | 201 | 3.59 |
| 3.8 | 0.005 | 0.351 | 0.001 | 0.021 | 0.021 | 0.140 | 0.010 | 198 | 3.48 |
| 4.0 | 0.004 | 0.318 | 0.001 | 0.019 | 0.017 | 0.137 | 0.008 | 192 | 3.29 |
| 4.2 | 0.003 | 0.333 | 0.001 | 0.021 | 0.015 | 0.152 | 0.008 | 192 | 3.2 |
| 4.4 | 0.002 | 0.314 | 0.000 | 0.021 | 0.012 | 0.152 | 0.006 | 198 | 3.19 |
| 4.6 | 0.002 | 0.321 | 0.000 | 0.020 | 0.012 | 0.171 | 0.005 | 215 | 3.28 |
| 4.8 | 0.001 | 0.362 | 0.001 | 0.019 | 0.013 | 0.218 | 0.005 | 244 | 3.45 |
| 5.0 | 0.001 | 0.423 | 0.001 | 0.019 | 0.012 | 0.281 | 0.006 | 252 | 3.38 |
| 5.2 | 0.001 | 0.339 | 0.000 | 0.015 | 0.008 | 0.235 | 0.005 | 201 | 2.6 |
| 5.4 | 0.000 | 0.101 | 0.000 | 0.004 | 0.002 | 0.071 | 0.001 | 108 | 1.37 |
| 5.6 | 0.000 | 0.008 | 0.000 | 0.000 | 0.000 | 0.005 | 0.000 | 36.1 | 0.452 |
| 16.2 | 0.004 | 0.000 | 0.000 | 0.000 | 0.000 | 0.000 | 0.000 | 65 | 1.38 |
| 16.4 | 0.080 | 0.000 | 0.000 | 0.001 | 0.009 | 0.003 | 0.003 | 239 | 5.07 |
| 16.6 | 0.428 | 0.001 | 0.000 | 0.004 | 0.046 | 0.017 | 0.014 | 545 | 11.5 |
| 16.8 | 0.766 | 0.002 | 0.000 | 0.008 | 0.077 | 0.038 | 0.024 | 831 | 17.5 |
| 17.0 | 0.803 | 0.002 | 0.000 | 0.012 | 0.070 | 0.058 | 0.022 | 933 | 19.5 |
| 17.2 | 0.692 | 0.002 | 0.000 | 0.013 | 0.053 | 0.058 | 0.016 | 862 | 17.9 |
| 17.4 | 0.497 | 0.001 | 0.000 | 0.011 | 0.029 | 0.044 | 0.009 | 760 | 15.6 |
| 17.6 | 0.610 | 0.001 | 0.000 | 0.014 | 0.021 | 0.062 | 0.007 | 718 | 14.6 |
| 17.8 | 0.606 | 0.001 | 0.000 | 0.020 | 0.016 | 0.058 | 0.006 | 641 | 13.2 |
| 18.0 | 0.359 | 0.001 | 0.000 | 0.020 | 0.009 | 0.025 | 0.004 | 462 | 9.71 |
| 18.2 | 0.176 | 0.000 | 0.000 | 0.015 | 0.004 | 0.006 | 0.002 | 263 | 5.72 |
| 18.4 | 0.070 | 0.000 | 0.000 | 0.007 | 0.001 | 0.001 | 0.001 | 121 | 2.73 |
| 18.6 | 0.016 | 0.000 | 0.000 | 0.002 | 0.000 | 0.000 | 0.000 | 44.2 | 1.02 |
| 18.8 | 0.001 | 0.000 | 0.000 | 0.000 | 0.000 | 0.000 | 0.000 | 11.6 | 0.272 |
| 31.0 | 0.000 | 0.000 | 0.000 | 0.000 | 0.001 | 0.000 | 0.000 | 209 | 7.16 |
| 31.2 | 0.000 | 0.001 | 0.000 | 0.000 | 0.063 | 0.000 | 0.000 | 1040 | 35.5 |
| 31.4 | 0.005 | 0.008 | 0.001 | 0.000 | 0.860 | 0.000 | 0.000 | 2980 | 102 |
| 31.6 | 0.026 | 0.023 | 0.002 | 0.000 | 2.609 | 0.000 | 0.000 | 5140 | 176 |
| 31.8 | 0.058 | 0.021 | 0.004 | 0.000 | 2.802 | 0.002 | 0.001 | 5530 | 189 |
| 32.0 | 0.041 | 0.011 | 0.003 | 0.000 | 1.466 | 0.001 | 0.001 | 3780 | 129 |
| 32.2 | 0.007 | 0.002 | 0.000 | 0.000 | 0.220 | 0.000 | 0.000 | 1610 | 55 |
| 32.4 | 0.000 | 0.000 | 0.000 | 0.000 | 0.007 | 0.000 | 0.000 | 411 | 14 |

The peaks at 1.5 keV are below. A peak's place in LAK is the energy that has the same share of the electrons above it.

| Phase | Binding energy (eV) | In LAK (eV) | Height (b/eV per atom) | Made of |
| --- | --- | --- | --- | --- |
| Nb2O5 | 1.8 ± <0.1 | 1.8 | 202 | Nb d 40%, Nb p 29%, O p 24% |
| Nb2O5 | 4.9 ± <0.1 | 4.9 | 254 | Nb d 74%, O p 12% |
| Nb2O5 | 17.0 ± 0.5 | 17.5 | 933 | O s 85% |
| Nb2O5 | 31.7 ± 0.3 | 32.0 | 5640 | Nb p 99% |

### SnO2, a competing phase

In r²SCAN, on a 9×6×6 mesh, the highest filled level is at 4.4775 eV. The settings and the last cycles are below, and then, as a sample of VASP's projections, those of the highest filled band at the first k-point. The atoms are 4 O, 2 Sn, in that order.

```
ENCUT = 500
ISMEAR = 0
SIGMA = 0.03
METAGGA = R2SCAN
LORBIT = 1
RWIGS = 0.85 1.39

       N       E                     dE             d eps       ncg     rms          rms(c)
DAV:  11    -0.847733192145E+02    0.25456E-04   -0.19550E-05  3224   0.312E-01    0.788E-02
DAV:  12    -0.847733202071E+02   -0.99262E-06   -0.29597E-05  3728   0.110E-01
   1 F= -.84773320E+02 E0= -.84773320E+02  d E =-.139196E-25

band    26 # energy    4.47753811 # occ.  2.00000000
ion      s     py     pz     px    dxy    dyz    dz2    dxz  x2-y2  fy3x2   fxyz   fyz2    fz3   fxz2   fzx2    fx3    tot
    1  0.000  0.093  0.000  0.093  0.000  0.000  0.000  0.000  0.000  0.000  0.000  0.000  0.000  0.000  0.000  0.000  0.186
    2  0.000  0.093  0.000  0.093  0.000  0.000  0.000  0.000  0.000  0.000  0.000  0.000  0.000  0.000  0.000  0.000  0.186
    3  0.000  0.093  0.000  0.093  0.000  0.000  0.000  0.000  0.000  0.000  0.000  0.000  0.000  0.000  0.000  0.000  0.186
    4  0.000  0.093  0.000  0.093  0.000  0.000  0.000  0.000  0.000  0.000  0.000  0.000  0.000  0.000  0.000  0.000  0.186
    5  0.000  0.000  0.000  0.000  0.000  0.000  0.000  0.000  0.000  0.000  0.000  0.000  0.000  0.000  0.000  0.000  0.000
    6  0.000  0.000  0.000  0.000  0.000  0.000  0.000  0.000  0.000  0.000  0.000  0.000  0.000  0.000  0.000  0.000  0.000
tot    0.000  0.372  0.000  0.372  0.000  0.000  0.000  0.000  0.000  0.000  0.000  0.000  0.000  0.000  0.000  0.000  0.745
```

In LAK, on a 9×6×6 mesh, the highest filled level is at 4.6725 eV. The settings and the last cycles are below, and then, as a sample of VASP's projections, those of the highest filled band at the first k-point. The atoms are 4 O, 2 Sn, in that order.

```
ENCUT = 500
ISMEAR = 0
SIGMA = 0.03
METAGGA = LAK
LORBIT = 1
RWIGS = 0.85 1.39

       N       E                     dE             d eps       ncg     rms          rms(c)
DAV:  13     0.255725826214E+02    0.15463E-04   -0.21138E-06  2760   0.841E-02    0.162E-02
DAV:  14     0.255725790174E+02   -0.36041E-05   -0.64424E-06  3072   0.384E-02
   1 F= 0.25572579E+02 E0= 0.25572579E+02  d E =-.640618E-15

band    26 # energy    4.67254259 # occ.  2.00000000
ion      s     py     pz     px    dxy    dyz    dz2    dxz  x2-y2  fy3x2   fxyz   fyz2    fz3   fxz2   fzx2    fx3    tot
    1  0.000  0.093  0.000  0.093  0.000  0.000  0.000  0.000  0.000  0.000  0.000  0.000  0.000  0.000  0.000  0.000  0.186
    2  0.000  0.093  0.000  0.093  0.000  0.000  0.000  0.000  0.000  0.000  0.000  0.000  0.000  0.000  0.000  0.000  0.186
    3  0.000  0.093  0.000  0.093  0.000  0.000  0.000  0.000  0.000  0.000  0.000  0.000  0.000  0.000  0.000  0.000  0.186
    4  0.000  0.093  0.000  0.093  0.000  0.000  0.000  0.000  0.000  0.000  0.000  0.000  0.000  0.000  0.000  0.000  0.186
    5  0.000  0.000  0.000  0.000  0.000  0.000  0.000  0.000  0.000  0.000  0.000  0.000  0.000  0.000  0.000  0.000  0.000
    6  0.000  0.000  0.000  0.000  0.000  0.000  0.000  0.000  0.000  0.000  0.000  0.000  0.000  0.000  0.000  0.000  0.000
tot    0.000  0.371  0.000  0.371  0.000  0.000  0.000  0.000  0.000  0.000  0.000  0.000  0.000  0.000  0.000  0.000  0.742
```

The filled states of r²SCAN, per eV and atom, summed from VASP's projections with a Gaussian of standard deviation 0.15 eV, and the two spectra in barns per eV and atom, are below. Rows with next to no filled states are left out.

| Binding energy (eV) | O s | O p | Sn s | Sn p | Sn d | Sn f | At 1.5 keV | At 6 keV |
| --- | --- | --- | --- | --- | --- | --- | --- | --- |
| -0.2 | 0.000 | 0.003 | 0.000 | 0.000 | 0.000 | 0.000 | 1.38 | 0.0109 |
| 0.0 | 0.000 | 0.024 | 0.000 | 0.000 | 0.000 | 0.000 | 5.58 | 0.0485 |
| 0.2 | 0.000 | 0.083 | 0.000 | 0.000 | 0.001 | 0.001 | 18.7 | 0.179 |
| 0.4 | 0.000 | 0.215 | 0.000 | 0.001 | 0.003 | 0.003 | 52.4 | 0.542 |
| 0.6 | 0.001 | 0.536 | 0.000 | 0.002 | 0.015 | 0.012 | 115 | 1.26 |
| 0.8 | 0.001 | 0.970 | 0.001 | 0.006 | 0.033 | 0.024 | 191 | 2.2 |
| 1.0 | 0.001 | 1.006 | 0.002 | 0.008 | 0.047 | 0.024 | 252 | 3.06 |
| 1.2 | 0.002 | 0.911 | 0.003 | 0.010 | 0.061 | 0.020 | 282 | 3.6 |
| 1.4 | 0.003 | 0.703 | 0.003 | 0.013 | 0.056 | 0.014 | 278 | 3.78 |
| 1.6 | 0.004 | 0.615 | 0.003 | 0.020 | 0.052 | 0.012 | 254 | 3.69 |
| 1.8 | 0.004 | 0.480 | 0.003 | 0.022 | 0.040 | 0.010 | 218 | 3.42 |
| 2.0 | 0.006 | 0.377 | 0.003 | 0.027 | 0.030 | 0.009 | 181 | 3.11 |
| 2.2 | 0.006 | 0.306 | 0.003 | 0.028 | 0.022 | 0.008 | 153 | 2.9 |
| 2.4 | 0.006 | 0.282 | 0.004 | 0.031 | 0.018 | 0.008 | 141 | 2.9 |
| 2.6 | 0.006 | 0.310 | 0.004 | 0.041 | 0.020 | 0.008 | 141 | 3.05 |
| 2.8 | 0.006 | 0.276 | 0.004 | 0.039 | 0.017 | 0.007 | 144 | 3.25 |
| 3.0 | 0.008 | 0.334 | 0.005 | 0.051 | 0.019 | 0.008 | 147 | 3.46 |
| 3.2 | 0.006 | 0.272 | 0.005 | 0.047 | 0.016 | 0.007 | 146 | 3.64 |
| 3.4 | 0.007 | 0.267 | 0.007 | 0.056 | 0.013 | 0.007 | 152 | 4.06 |
| 3.6 | 0.008 | 0.351 | 0.010 | 0.080 | 0.015 | 0.010 | 163 | 4.59 |
| 3.8 | 0.007 | 0.325 | 0.008 | 0.079 | 0.012 | 0.010 | 165 | 4.81 |
| 4.0 | 0.006 | 0.315 | 0.007 | 0.083 | 0.011 | 0.009 | 159 | 4.79 |
| 4.2 | 0.005 | 0.274 | 0.010 | 0.075 | 0.010 | 0.007 | 153 | 4.74 |
| 4.4 | 0.007 | 0.262 | 0.017 | 0.072 | 0.011 | 0.006 | 144 | 4.6 |
| 4.6 | 0.006 | 0.211 | 0.015 | 0.060 | 0.008 | 0.005 | 128 | 4.15 |
| 4.8 | 0.004 | 0.170 | 0.009 | 0.053 | 0.007 | 0.003 | 109 | 3.58 |
| 5.0 | 0.003 | 0.148 | 0.008 | 0.049 | 0.006 | 0.003 | 98 | 3.32 |
| 5.2 | 0.005 | 0.141 | 0.016 | 0.046 | 0.005 | 0.003 | 93.7 | 3.37 |
| 5.4 | 0.007 | 0.122 | 0.028 | 0.034 | 0.005 | 0.003 | 88.1 | 3.38 |
| 5.6 | 0.007 | 0.078 | 0.029 | 0.017 | 0.004 | 0.002 | 77.8 | 3.16 |
| 5.8 | 0.007 | 0.063 | 0.034 | 0.010 | 0.004 | 0.001 | 69 | 2.93 |
| 6.0 | 0.006 | 0.052 | 0.031 | 0.007 | 0.004 | 0.001 | 66.6 | 2.94 |
| 6.2 | 0.006 | 0.054 | 0.033 | 0.008 | 0.003 | 0.001 | 78.5 | 3.62 |
| 6.4 | 0.010 | 0.102 | 0.067 | 0.015 | 0.004 | 0.003 | 103 | 4.93 |
| 6.6 | 0.012 | 0.119 | 0.089 | 0.014 | 0.005 | 0.003 | 118 | 5.79 |
| 6.8 | 0.008 | 0.088 | 0.072 | 0.008 | 0.004 | 0.001 | 116 | 5.88 |
| 7.0 | 0.007 | 0.084 | 0.070 | 0.009 | 0.003 | 0.001 | 122 | 6.35 |
| 7.2 | 0.010 | 0.138 | 0.119 | 0.014 | 0.005 | 0.002 | 136 | 7.27 |
| 7.4 | 0.007 | 0.124 | 0.111 | 0.013 | 0.003 | 0.002 | 131 | 7.13 |
| 7.6 | 0.003 | 0.081 | 0.076 | 0.007 | 0.002 | 0.001 | 104 | 5.76 |
| 7.8 | 0.003 | 0.064 | 0.063 | 0.005 | 0.002 | 0.001 | 72.7 | 4.03 |
| 8.0 | 0.002 | 0.027 | 0.028 | 0.001 | 0.001 | 0.000 | 41.6 | 2.29 |
| 8.2 | 0.000 | 0.006 | 0.006 | 0.000 | 0.000 | 0.000 | 17.2 | 0.94 |
| 8.4 | 0.000 | 0.000 | 0.001 | 0.000 | 0.000 | 0.000 | 4.79 | 0.259 |
| 15.8 | 0.003 | 0.000 | 0.000 | 0.000 | 0.002 | 0.000 | 89.6 | 1.46 |
| 16.0 | 0.053 | 0.000 | 0.002 | 0.001 | 0.026 | 0.000 | 307 | 5 |
| 16.2 | 0.249 | 0.002 | 0.006 | 0.005 | 0.116 | 0.001 | 647 | 10.6 |
| 16.4 | 0.421 | 0.003 | 0.007 | 0.012 | 0.184 | 0.003 | 878 | 14.4 |
| 16.6 | 0.335 | 0.003 | 0.003 | 0.012 | 0.136 | 0.004 | 832 | 13.7 |
| 16.8 | 0.236 | 0.002 | 0.002 | 0.011 | 0.087 | 0.003 | 635 | 10.6 |
| 17.0 | 0.174 | 0.002 | 0.002 | 0.009 | 0.058 | 0.003 | 467 | 7.89 |
| 17.2 | 0.148 | 0.001 | 0.002 | 0.008 | 0.043 | 0.003 | 387 | 6.7 |
| 17.4 | 0.180 | 0.002 | 0.003 | 0.011 | 0.049 | 0.003 | 384 | 6.8 |
| 17.6 | 0.169 | 0.002 | 0.005 | 0.011 | 0.045 | 0.003 | 434 | 7.85 |
| 17.8 | 0.263 | 0.003 | 0.011 | 0.017 | 0.066 | 0.004 | 518 | 9.54 |
| 18.0 | 0.321 | 0.003 | 0.012 | 0.023 | 0.071 | 0.005 | 560 | 10.5 |
| 18.2 | 0.268 | 0.002 | 0.011 | 0.019 | 0.046 | 0.004 | 528 | 10.2 |
| 18.4 | 0.293 | 0.002 | 0.014 | 0.021 | 0.039 | 0.004 | 470 | 9.32 |
| 18.6 | 0.236 | 0.002 | 0.015 | 0.016 | 0.031 | 0.003 | 399 | 8.09 |
| 18.8 | 0.170 | 0.001 | 0.016 | 0.009 | 0.024 | 0.002 | 325 | 6.71 |
| 19.0 | 0.151 | 0.001 | 0.017 | 0.007 | 0.023 | 0.001 | 269 | 5.62 |
| 19.2 | 0.113 | 0.000 | 0.016 | 0.004 | 0.021 | 0.001 | 223 | 4.67 |
| 19.4 | 0.089 | 0.000 | 0.014 | 0.002 | 0.020 | 0.000 | 182 | 3.72 |
| 19.6 | 0.051 | 0.000 | 0.009 | 0.001 | 0.015 | 0.000 | 223 | 3.78 |
| 19.8 | 0.014 | 0.000 | 0.003 | 0.000 | 0.009 | 0.000 | 895 | 12.2 |
| 20.0 | 0.001 | 0.000 | 0.000 | 0.000 | 0.239 | 0.000 | 3630 | 47.9 |
| 20.2 | 0.003 | 0.002 | 0.000 | 0.000 | 2.410 | 0.000 | 8740 | 115 |
| 20.4 | 0.014 | 0.010 | 0.002 | 0.001 | 4.985 | 0.000 | 12200 | 161 |
| 20.6 | 0.044 | 0.016 | 0.004 | 0.002 | 3.016 | 0.000 | 10600 | 140 |
| 20.8 | 0.077 | 0.013 | 0.004 | 0.003 | 1.305 | 0.001 | 6560 | 87.1 |
| 21.0 | 0.090 | 0.007 | 0.003 | 0.003 | 0.764 | 0.001 | 3860 | 51.7 |
| 21.2 | 0.110 | 0.005 | 0.003 | 0.003 | 0.634 | 0.001 | 2990 | 40.5 |
| 21.4 | 0.183 | 0.004 | 0.004 | 0.003 | 0.858 | 0.001 | 2880 | 39.2 |
| 21.6 | 0.178 | 0.003 | 0.003 | 0.002 | 0.774 | 0.000 | 2400 | 32.7 |
| 21.8 | 0.062 | 0.001 | 0.001 | 0.000 | 0.258 | 0.000 | 1360 | 18.6 |
| 22.0 | 0.006 | 0.000 | 0.000 | 0.000 | 0.025 | 0.000 | 481 | 6.57 |
| 22.2 | 0.000 | 0.000 | 0.000 | 0.000 | 0.001 | 0.000 | 102 | 1.39 |

The peaks at 1.5 keV are below. A peak's place in LAK is the energy that has the same share of the electrons above it.

| Phase | Binding energy (eV) | In LAK (eV) | Height (b/eV per atom) | Made of |
| --- | --- | --- | --- | --- |
| SnO2 | 1.3 ± <0.1 | 1.3 | 284 | Sn d 71%, O p 23% |
| SnO2 | 3.7 ± <0.1 | 3.7 | 165 | Sn p 45%, Sn d 29%, O p 16% |
| SnO2 | 7.3 ± 0.1 | 7.2 | 137 | Sn s 69% |
| SnO2 | 16.5 ± 0.5 | 17.0 | 888 | Sn d 57%, O s 41% |
| SnO2 | 18.0 ± 0.4 | 18.4 | 560 | O s 55%, Sn d 39% |
| SnO2 | 20.4 ± 0.2 | 20.6 | 12200 | Sn d 100% |

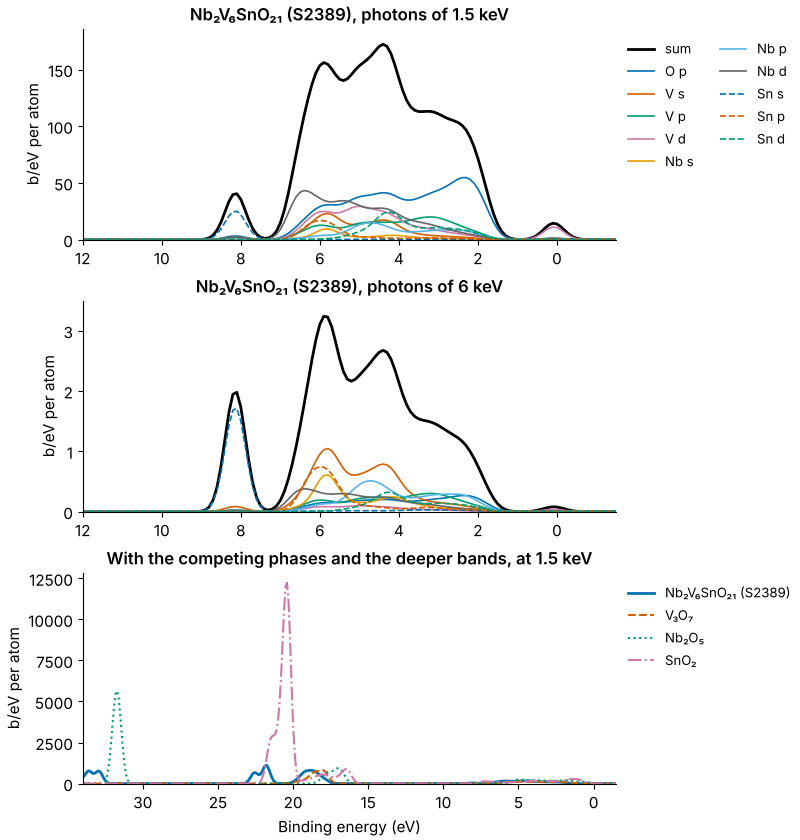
The valence photoemission of Nb2V6SnO21 (S2389) in r²SCAN+U without spin–orbit coupling, by orbital at two photon energies, and beside its competing phases. Each crystal's energies are counted from its own valence top, or Fermi level if it has no gap, and lines are drawn 0.6 eV wide. The first two panels are scaled to the upper band, so a deeper peak may run off them.

Each is the whole time from the start to the converged result. Like runs can differ several times over from one machine to another.

```
```

## Adsorption of small molecules on Nb₂V₆SnO₂₁, polymorph S2389

### Set-up

The slabs are cut from polymorph S2389, as DFT relaxed it. Its indices are those of the surface energies.

The adsorption energy is E = E_both − E_slab − E_molecule, which is negative where the molecule binds. It bears on how the crystal takes to air, and on its use as a sensor or a catalyst.

The face is (001), on its best cut. It is the upper side of the (001) slab, whose other side differs and isn't searched. It is in a slab of 60 atoms whose surface cell is 9.35 by 9.66 Å at 68.3°, with one molecule in it. The sites are searched in PET-MAD, an open machine-learned potential trained on r²SCAN, with the D3 dispersion correction added. In each try the molecule is turned at random, lowered at a random place until it touches, and relaxed together with 17 of the slab's atoms. Those over 4 Å under the top are held. So are the magnetic atoms and their nearest neighbours, out to 1.15 times each one's shortest distance, where PET-OMat had relaxed them, since PET-MAD has no spin. Any binding to them is therefore unsure, in either direction. Water is also started split, as OH and H. A molecule counts as split if its own bonds have changed. After each try the molecule is taken away and the face relaxed again. If that lies over 0.05 eV under the clean face, the molecule has also set off a change of the face, and E_slab is the changed face's energy. A try doesn't count if it gains over 6 eV, if it only swaps an H with the slab, or if the molecule or a piece of it ends over 4.5 Å from the slab.

### The search

PET-MAD returned −539.6841 eV for the clean slab, and the following for the molecules alone.

| Molecule | Energy (eV) | Bonds (Å) |
| --- | --- | --- |
| H₂O | −15.3019 | O–H 0.96, O–H 0.96 |
| CO₂ | −24.7570 | C–O 1.16, C–O 1.16 |
| CO | −16.0395 | O–C 1.13 |
| NH₃ | −20.7768 | N–H 1.01, N–H 1.01, N–H 1.01 |

#### H₂O

The contacts are the shortest distance from each of the molecule's elements to the slab, and name the molecule's atom first. The height is its mean above the face's outermost atom.

| Started | Ended | Energy (eV) | E_slab (eV) | Adsorption energy (eV) | Its bonds (Å) | Closest contacts (Å) | Height (Å) | Face's largest move (Å) | Counts |
| --- | --- | --- | --- | --- | --- | --- | --- | --- | --- |
| whole | whole | −556.4462 | −539.6841 | −1.460 | O–H 0.97, O–H 1.00 | H–O 1.67, O–Nb 2.21 | −0.71 | 0.39 | yes |
| split | whole | −556.4461 | −539.6841 | −1.460 | O–H 0.97, O–H 1.00 | H–O 1.68, O–Nb 2.22 | −0.74 | 0.38 | yes |
| whole | whole | −556.4125 | −539.6841 | −1.426 | O–H 0.98, O–H 0.99 | H–O 1.78, O–Nb 2.23 | −1.48 | 0.63 | yes |
| whole | whole | −556.2492 | −539.6841 | −1.263 | O–H 0.98, O–H 0.99 | H–O 1.80, O–Sn 2.21 | −0.20 | 0.42 | yes |
| whole | whole | −556.2491 | −539.6841 | −1.263 | O–H 0.98, O–H 1.00 | H–O 1.78, O–Sn 2.20 | −0.20 | 0.45 | yes |
| split | split | −556.2058 | −539.6841 | −1.220 | O–H 0.97 | H–O 1.04, O–Nb 1.88 | −0.69 | 1.46 | yes |
| split | split | −556.1666 | −539.6841 | −1.181 | O–H 0.96 | H–O 1.00, O–Sn 1.99 | −0.28 | 0.65 | yes |
| split | split | −556.1573 | −539.6841 | −1.171 | O–H 0.97 | H–O 0.97, O–Nb 1.91 | −0.77 | 0.85 | yes |
| whole | whole | −556.1474 | −539.6841 | −1.161 | O–H 0.97, O–H 0.99 | H–O 1.80, O–Sn 2.22 | 0.09 | 0.43 | yes |
| whole | whole | −556.1469 | −539.6841 | −1.161 | O–H 0.97, O–H 0.99 | H–O 1.81, O–Sn 2.22 | 0.09 | 0.40 | yes |
| whole | whole | −556.1347 | −539.6841 | −1.149 | O–H 0.97, O–H 1.01 | H–O 1.71, O–Nb 2.14 | −0.01 | 1.24 | yes |
| split | split | −556.0673 | −539.6841 | −1.081 | O–H 0.97 | H–O 0.98, O–Nb 1.88 | −1.47 | 0.75 | yes |
| whole | whole | −556.0233 | −539.6841 | −1.037 | O–H 0.97, O–H 0.98 | O–Sn 2.24, H–O 2.28 | −0.08 | 0.36 | yes |
| whole | whole | −555.9753 | −539.6841 | −0.989 | O–H 0.97, O–H 0.97 | O–Sn 2.23, H–O 2.43 | −0.22 | 0.12 | yes |
| whole | whole | −555.9748 | −539.6841 | −0.989 | O–H 0.97, O–H 0.97 | O–Sn 2.23, H–O 2.38 | −0.26 | 0.13 | yes |
| split | whole | −555.9745 | −539.6841 | −0.988 | O–H 0.97, O–H 0.97 | O–Sn 2.23, H–O 2.37 | −0.28 | 0.12 | yes |
| whole | whole | −555.9506 | −539.6841 | −0.965 | O–H 0.97, O–H 0.97 | O–Sn 2.23, H–O 2.45 | 0.01 | 0.10 | yes |
| split | split | −555.8497 | −539.6841 | −0.864 | O–H 0.96 | H–O 0.98, O–Sn 1.97 | −0.34 | 0.56 | yes |
| split | split | −555.7255 | −539.6841 | −0.739 | O–H 0.96 | H–O 0.98, O–Sn 1.98 | −0.62 | 0.31 | yes |
| whole | whole | −555.5130 | −539.6841 | −0.527 | O–H 0.96, O–H 0.97 | H–O 1.99, O–V 2.48 | −0.37 | 0.29 | yes |
| whole | whole | −555.5127 | −539.6841 | −0.527 | O–H 0.96, O–H 0.97 | H–O 1.98, O–V 2.51 | −0.35 | 0.30 | yes |
| whole | whole | −555.5114 | −539.6841 | −0.525 | O–H 0.96, O–H 0.97 | H–O 2.00, O–V 2.47 | −0.37 | 0.29 | yes |
| split | split | −554.6493 | −539.6841 | 0.337 | O–H 0.96 | H–O 0.97, O–V 2.00 | −0.42 | 1.13 | yes |
| split | split | −554.5337 | −539.6841 | 0.452 | O–H 0.96 | H–O 0.97, O–Sn 1.98 | −0.61 | 0.31 | yes |
| split | split | −553.9829 | −539.6841 | 1.003 | O–H 0.96 | H–O 0.97, O–V 1.83 | −1.39 | 0.66 | yes |
| split | split | −553.6019 | −539.6841 | 1.384 | O–H 0.96 | H–O 0.97, O–V 1.85 | −1.78 | 0.50 | yes |
| split | split | −553.2861 | −539.6841 | 1.700 | O–H 0.98 | H–O 0.97, O–O 1.46 | −1.77 | 0.87 | yes |
| split | split | −550.2541 | −539.6841 | 4.732 | O–H 0.97 | O–O 1.48, H–V 1.58 | −0.49 | 0.89 | yes |

#### CO₂

| Started | Ended | Energy (eV) | E_slab (eV) | Adsorption energy (eV) | Its bonds (Å) | Closest contacts (Å) | Height (Å) | Face's largest move (Å) | Counts |
| --- | --- | --- | --- | --- | --- | --- | --- | --- | --- |
| whole | whole | −565.2068 | −539.6841 | −0.766 | C–O 1.15, C–O 1.17 | O–Nb 2.36, C–O 2.74 | 0.38 | 0.40 | yes |
| whole | whole | −565.2063 | −539.6841 | −0.765 | C–O 1.15, C–O 1.17 | O–Nb 2.36, C–O 2.74 | 0.39 | 0.40 | yes |
| whole | whole | −565.2053 | −539.6841 | −0.764 | C–O 1.15, C–O 1.17 | O–Nb 2.36, C–O 2.72 | 0.37 | 0.39 | yes |
| whole | whole | −565.1319 | −539.6841 | −0.691 | C–O 1.15, C–O 1.17 | O–Nb 2.38, C–O 3.12 | 0.22 | 0.42 | yes |
| whole | whole | −565.0381 | −539.6841 | −0.597 | C–O 1.15, C–O 1.17 | O–Sn 2.44, C–O 2.84 | 0.80 | 0.21 | yes |
| whole | whole | −565.0133 | −539.6841 | −0.572 | C–O 1.15, C–O 1.17 | O–Sn 2.43, C–O 2.93 | 0.93 | 0.15 | yes |
| whole | whole | −564.9955 | −539.6841 | −0.554 | C–O 1.16, C–O 1.17 | O–Sn 2.71, C–O 2.74 | −0.28 | 0.17 | yes |
| whole | whole | −564.9871 | −539.6841 | −0.546 | C–O 1.15, C–O 1.17 | O–Sn 2.44, C–O 2.79 | 0.73 | 0.12 | yes |
| whole | whole | −564.9867 | −539.6841 | −0.546 | C–O 1.15, C–O 1.17 | O–Sn 2.45, C–O 2.79 | 0.74 | 0.10 | yes |
| whole | whole | −564.9853 | −539.6841 | −0.544 | C–O 1.15, C–O 1.17 | O–Sn 2.48, C–O 2.80 | 0.24 | 0.17 | yes |
| whole | whole | −564.9305 | −539.6841 | −0.489 | C–O 1.15, C–O 1.17 | O–Sn 2.48, C–O 2.92 | 0.42 | 0.12 | yes |
| whole | whole | −564.9272 | −539.6841 | −0.486 | C–O 1.15, C–O 1.17 | O–Sn 2.47, C–Sn 3.31 | 0.31 | 0.10 | yes |
| whole | whole | −564.7855 | −539.6841 | −0.344 | C–O 1.16, C–O 1.16 | C–O 2.77, O–O 2.97 | 1.36 | 0.05 | yes |
| whole | whole | −564.7832 | −539.6841 | −0.342 | C–O 1.16, C–O 1.16 | C–O 2.86, O–O 3.00 | 1.22 | 0.03 | yes |

#### CO

| Started | Ended | Energy (eV) | E_slab (eV) | Adsorption energy (eV) | Its bonds (Å) | Closest contacts (Å) | Height (Å) | Face's largest move (Å) | Counts |
| --- | --- | --- | --- | --- | --- | --- | --- | --- | --- |
| whole | whole | −556.0756 | −539.6841 | −0.352 | O–C 1.12 | C–Sn 2.47, O–O 3.50 | 0.60 | 0.20 | yes |
| whole | whole | −556.0753 | −539.6841 | −0.352 | O–C 1.12 | C–Sn 2.50, O–O 3.35 | 0.65 | 0.21 | yes |
| whole | whole | −556.0270 | −539.6841 | −0.303 | O–C 1.12 | C–Sn 2.47, O–O 3.46 | 0.14 | 0.17 | yes |
| whole | whole | −556.0244 | −539.6841 | −0.301 | O–C 1.14 | O–Nb 2.47, C–O 2.82 | −0.15 | 0.32 | yes |
| whole | whole | −555.9003 | −539.6841 | −0.177 | O–C 1.13 | O–Sn 2.69, C–O 2.95 | 0.72 | 0.14 | yes |
| whole | whole | −555.8718 | −539.6841 | −0.148 | O–C 1.13 | C–O 2.91, O–O 3.21 | 0.03 | 0.10 | yes |
| whole | whole | −555.8432 | −539.6841 | −0.120 | O–C 1.13 | O–Sn 2.74, C–O 3.35 | 0.80 | 0.05 | yes |
| whole | whole | −555.8339 | −539.6841 | −0.110 | O–C 1.13 | C–O 3.13, O–O 3.40 | 1.06 | 0.04 | yes |
| whole | whole | −555.8333 | −539.6841 | −0.110 | O–C 1.13 | O–O 3.21, C–O 3.36 | 1.03 | 0.06 | yes |
| whole | whole | −555.8326 | −539.6841 | −0.109 | O–C 1.13 | O–O 3.25, C–O 3.48 | 0.66 | 0.05 | yes |
| whole | whole | −555.8083 | −539.6841 | −0.085 | O–C 1.13 | O–O 3.15, C–O 3.21 | 1.23 | 0.05 | yes |
| whole | whole | −555.8042 | −539.6841 | −0.081 | O–C 1.13 | C–O 3.04, O–O 3.27 | 1.68 | 0.03 | yes |
| whole | whole | −555.8041 | −539.6841 | −0.081 | O–C 1.13 | O–O 3.25, C–O 3.46 | 1.09 | 0.05 | yes |
| whole | whole | −555.7791 | −539.6841 | −0.056 | O–C 1.13 | O–O 3.34, C–O 3.44 | 1.52 | 0.03 | yes |

#### NH₃

| Started | Ended | Energy (eV) | E_slab (eV) | Adsorption energy (eV) | Its bonds (Å) | Closest contacts (Å) | Height (Å) | Face's largest move (Å) | Counts |
| --- | --- | --- | --- | --- | --- | --- | --- | --- | --- |
| whole | whole | −562.1128 | −539.6841 | −1.652 | N–H 1.02, N–H 1.02, N–H 1.03 | H–O 2.04, N–Nb 2.30 | −0.40 | 0.51 | yes |
| whole | whole | −562.0834 | −539.6841 | −1.623 | N–H 1.01, N–H 1.02, N–H 1.03 | H–O 2.16, N–Sn 2.22 | 0.05 | 0.38 | yes |
| whole | whole | −562.0819 | −539.6841 | −1.621 | N–H 1.01, N–H 1.02, N–H 1.03 | H–O 2.13, N–Sn 2.22 | 0.04 | 0.40 | yes |
| whole | whole | −562.0705 | −539.6841 | −1.610 | N–H 1.01, N–H 1.02, N–H 1.03 | H–O 2.22, N–Sn 2.22 | 0.06 | 0.38 | yes |
| whole | whole | −562.0662 | −539.6841 | −1.605 | N–H 1.01, N–H 1.01, N–H 1.02 | H–O 2.15, N–Sn 2.23 | 0.09 | 0.35 | yes |
| whole | whole | −562.0652 | −539.6841 | −1.604 | N–H 1.01, N–H 1.02, N–H 1.03 | H–O 2.14, N–Sn 2.23 | 0.09 | 0.37 | yes |
| whole | whole | −562.0625 | −539.6841 | −1.602 | N–H 1.01, N–H 1.01, N–H 1.03 | H–O 2.16, N–Sn 2.22 | 0.11 | 0.28 | yes |
| whole | whole | −562.0604 | −539.6841 | −1.600 | N–H 1.01, N–H 1.02, N–H 1.03 | H–O 2.02, N–Sn 2.22 | 0.12 | 0.27 | yes |
| whole | whole | −562.0584 | −539.6841 | −1.597 | N–H 1.01, N–H 1.01, N–H 1.02 | N–Sn 2.22, H–O 2.26 | 0.10 | 0.32 | yes |
| whole | whole | −561.8515 | −539.6841 | −1.391 | N–H 1.02, N–H 1.02, N–H 1.02 | H–O 2.17, N–Nb 2.27 | −0.04 | 1.11 | yes |
| whole | whole | −560.5860 | −539.6841 | −0.125 | N–H 1.01, N–H 1.01, N–H 1.01 | H–O 2.49, N–O 3.11 | 1.05 | 0.10 | yes |
| whole | whole | −560.5755 | −539.6841 | −0.115 | N–H 1.01, N–H 1.01, N–H 1.01 | H–O 2.65, N–O 3.09 | 1.16 | 0.09 | yes |
| whole | whole | −560.4598 | −539.6841 | 0.001 | N–H 1.01, N–H 1.01, N–H 1.01 | H–O 2.71, N–O 3.66 | 2.60 | 0.04 | yes |
| whole | whole | −560.4418 | −539.6841 | 0.019 | N–H 1.01, N–H 1.02, N–H 1.02 | H–O 2.56, N–O 3.30 | 0.79 | 0.14 | yes |

For the most strongly bound try, NH₃, E = −562.1128 − (−539.6841) − (−20.7768) = −1.652 eV.

### The check in DFT

These lowest tries are run as they are in r²SCAN+rVV10+U, with a dipole correction, a 600 eV cutoff and a 2×2×1 mesh. Forces remain, since DFT relaxes nothing here and the held atoms never moved. All the spins start parallel, as in the crystal's lowest order. No other order or filling of the orbitals was tried in the slabs. U is 2.6 eV on V, as calculated for this crystal. The crystal's cell and atoms were relaxed without U, and are kept. For the clean slab VASP printed:

```
       N       E                     dE             d eps       ncg     rms          rms(c)
DAV:   1    -0.702670385425E+03   -0.70267E+03   -0.15123E+01  8880   0.342E+01    0.326E+01
DAV:   2    -0.701088549453E+03    0.15818E+01   -0.81081E+00  9088   0.242E+01    0.232E+01
DAV:   3    -0.701224418052E+03   -0.13587E+00   -0.92919E-01  9456   0.986E+00    0.144E+01
DAV:   4    -0.701198279612E+03    0.26138E-01   -0.10302E+00  9480   0.718E+00    0.317E+00
DAV:   5    -0.701212972166E+03   -0.14693E-01   -0.29228E-01  8856   0.562E+00    0.140E+00
DAV:   6    -0.701216994738E+03   -0.40226E-02   -0.10216E-01  9592   0.179E+00    0.948E-01
DAV:   7    -0.701220008236E+03   -0.30135E-02   -0.22756E-02  9488   0.115E+00    0.912E-01
DAV:   8    -0.701222430145E+03   -0.24219E-02   -0.13678E-02  9008   0.701E-01    0.621E-01
DAV:   9    -0.701224332240E+03   -0.19021E-02   -0.10109E-02  9032   0.700E-01    0.514E-01
DAV:  10    -0.701225352625E+03   -0.10204E-02   -0.67091E-03  8408   0.480E-01    0.350E-01
DAV:  11    -0.701225930113E+03   -0.57749E-03   -0.28578E-03  8432   0.339E-01    0.297E-01
DAV:  12    -0.701226747018E+03   -0.81691E-03   -0.14290E-03  6832   0.197E-01    0.180E-01
DAV:  13    -0.701228399199E+03   -0.16522E-02   -0.26762E-03  6360   0.229E-01    0.167E-01
DAV:  14    -0.701229460648E+03   -0.10614E-02   -0.19712E-03  6592   0.173E-01    0.154E-01
DAV:  15    -0.701230675684E+03   -0.12150E-02   -0.16009E-03  5192   0.159E-01    0.159E-01
DAV:  16    -0.701231201643E+03   -0.52596E-03   -0.10238E-03  5400   0.119E-01    0.164E-01
DAV:  17    -0.701231033044E+03    0.16860E-03   -0.32199E-04  4432   0.115E-01    0.168E-01
DAV:  18    -0.701230624670E+03    0.40837E-03   -0.17495E-04  4160   0.889E-02    0.172E-01
DAV:  19    -0.701235341236E+03   -0.47166E-02   -0.18689E-02  7760   0.557E-01    0.165E-01
DAV:  20    -0.701233993053E+03    0.13482E-02   -0.33559E-03  7288   0.262E-01    0.157E-01
DAV:  21    -0.701234210368E+03   -0.21732E-03   -0.37523E-04  4624   0.119E-01    0.169E-01
DAV:  22    -0.701224605228E+03    0.96051E-02   -0.44366E-02  7728   0.865E-01    0.231E-01
DAV:  23    -0.701231266495E+03   -0.66613E-02   -0.17805E-02  7520   0.610E-01    0.206E-01
DAV:  24    -0.701233572565E+03   -0.23061E-02   -0.71157E-03  7240   0.293E-01    0.189E-01
DAV:  25    -0.701239462718E+03   -0.58902E-02   -0.12131E-01  8576   0.131E+00    0.298E-01
DAV:  26    -0.701243922761E+03   -0.44600E-02   -0.22480E-02  8552   0.452E-01    0.277E-01
DAV:  27    -0.701244609242E+03   -0.68648E-03   -0.53526E-03  7424   0.240E-01    0.281E-01
DAV:  28    -0.701244903273E+03   -0.29403E-03   -0.16641E-03  5792   0.145E-01    0.270E-01
DAV:  29    -0.701243693425E+03    0.12098E-02   -0.19914E-03  5440   0.216E-01    0.258E-01
DAV:  30    -0.701245403392E+03   -0.17100E-02   -0.24768E-03  5232   0.244E-01    0.257E-01
DAV:  31    -0.701245465458E+03   -0.62066E-04   -0.43497E-04  4760   0.683E-02    0.255E-01
DAV:  32    -0.701247158550E+03   -0.16931E-02   -0.96705E-04  4504   0.168E-01    0.194E-01
DAV:  33    -0.701250060272E+03   -0.29017E-02   -0.11061E-02  7312   0.355E-01    0.177E-01
DAV:  34    -0.701251170874E+03   -0.11106E-02   -0.25716E-03  6776   0.180E-01    0.163E-01
DAV:  35    -0.701252994054E+03   -0.18232E-02   -0.43341E-03  6472   0.229E-01    0.129E-01
DAV:  36    -0.701256367119E+03   -0.33731E-02   -0.33198E-02  8136   0.621E-01    0.152E-01
DAV:  37    -0.701256159581E+03    0.20754E-03   -0.67507E-03  7584   0.354E-01    0.109E-01
DAV:  38    -0.701257103019E+03   -0.94344E-03   -0.18447E-03  5728   0.203E-01    0.102E-01
DAV:  39    -0.701258393640E+03   -0.12906E-02   -0.46063E-03  6352   0.225E-01    0.104E-01
DAV:  40    -0.701260156361E+03   -0.17627E-02   -0.95523E-03  7792   0.331E-01    0.968E-02
DAV:  41    -0.701261664971E+03   -0.15086E-02   -0.12621E-02  7816   0.388E-01    0.106E-01
DAV:  42    -0.701262289353E+03   -0.62438E-03   -0.30799E-03  6872   0.216E-01    0.819E-02
DAV:  43    -0.701263191671E+03   -0.90232E-03   -0.10594E-02  7360   0.376E-01    0.104E-01
DAV:  44    -0.701263590988E+03   -0.39932E-03   -0.56514E-03  7456   0.239E-01    0.125E-01
DAV:  45    -0.701263905735E+03   -0.31475E-03   -0.12670E-03  5656   0.175E-01    0.899E-02
DAV:  46    -0.701264187781E+03   -0.28205E-03   -0.80189E-04  4584   0.116E-01    0.806E-02
DAV:  47    -0.701264463198E+03   -0.27542E-03   -0.49749E-04  4512   0.964E-02    0.506E-02
DAV:  48    -0.701264432450E+03    0.30749E-04   -0.57641E-03  6680   0.317E-01    0.134E-01
DAV:  49    -0.701264884975E+03   -0.45253E-03   -0.10728E-03  5896   0.143E-01    0.902E-02
DAV:  50    -0.701264978370E+03   -0.93395E-04   -0.39879E-04  4488   0.953E-02    0.910E-02
DAV:  51    -0.701264945886E+03    0.32484E-04   -0.76762E-04  4768   0.110E-01    0.115E-01
DAV:  52    -0.701265014074E+03   -0.68188E-04   -0.60895E-04  5280   0.871E-02    0.120E-01
DAV:  53    -0.701265092314E+03   -0.78241E-04   -0.34106E-04  4736   0.870E-02    0.121E-01
DAV:  54    -0.701265139314E+03   -0.46999E-04   -0.16773E-04  4048   0.662E-02
   1 F= -.70126514E+03 E0= -.70126514E+03  d E =-.167829E-15  mag=     4.0000

  FREE ENERGIE OF THE ION-ELECTRON SYSTEM (eV)
  ---------------------------------------------------
  free  energy   TOTEN  =      -701.26513931 eV

  energy  without entropy=     -701.26513931  energy(sigma->0) =     -701.26513931

 dipolmoment           0.000000      0.000000     -0.073174 electrons x Angstroem
```

With NH₃:

```
       N       E                     dE             d eps       ncg     rms          rms(c)
DAV:   1    -0.724169194872E+03   -0.72417E+03   -0.13638E+01  9088   0.311E+01    0.309E+01
DAV:   2    -0.723214383401E+03    0.95481E+00   -0.21815E+00  9592   0.171E+01    0.228E+01
DAV:   3    -0.723151779316E+03    0.62604E-01   -0.72416E-01  9848   0.744E+00    0.767E+00
DAV:   4    -0.723157339510E+03   -0.55602E-02   -0.32145E-01  9816   0.445E+00    0.165E+00
DAV:   5    -0.723146283246E+03    0.11056E-01   -0.75702E-02  9768   0.246E+00    0.110E+00
DAV:   6    -0.723147243511E+03   -0.96027E-03   -0.41538E-02  9848   0.113E+00    0.111E+00
DAV:   7    -0.723147810939E+03   -0.56743E-03   -0.89352E-03  9456   0.820E-01    0.647E-01
DAV:   8    -0.723148890860E+03   -0.10799E-02   -0.10674E-02  9584   0.632E-01    0.474E-01
DAV:   9    -0.723148467066E+03    0.42379E-03   -0.44417E-03  8848   0.426E-01    0.357E-01
DAV:  10    -0.723148946668E+03   -0.47960E-03   -0.23980E-03  8960   0.295E-01    0.300E-01
DAV:  11    -0.723149563995E+03   -0.61733E-03   -0.11076E-03  7368   0.201E-01    0.188E-01
DAV:  12    -0.723150345644E+03   -0.78165E-03   -0.74528E-04  6616   0.178E-01    0.119E-01
DAV:  13    -0.723151453695E+03   -0.11081E-02   -0.93726E-04  5808   0.161E-01    0.104E-01
DAV:  14    -0.723152554512E+03   -0.11008E-02   -0.12884E-03  6872   0.161E-01    0.101E-01
DAV:  15    -0.723153238288E+03   -0.68378E-03   -0.68222E-04  5312   0.138E-01    0.897E-02
DAV:  16    -0.723155218957E+03   -0.19807E-02   -0.44563E-03  8128   0.316E-01    0.965E-02
DAV:  17    -0.723155785654E+03   -0.56670E-03   -0.22026E-03  6624   0.208E-01    0.950E-02
DAV:  18    -0.723156042482E+03   -0.25683E-03   -0.10752E-03  6520   0.132E-01    0.753E-02
DAV:  19    -0.723156357046E+03   -0.31456E-03   -0.17571E-03  5496   0.215E-01    0.605E-02
DAV:  20    -0.723156295503E+03    0.61543E-04   -0.31777E-03  8088   0.232E-01    0.640E-02
DAV:  21    -0.723156482491E+03   -0.18699E-03   -0.10747E-03  6408   0.142E-01    0.571E-02
DAV:  22    -0.723156054746E+03    0.42775E-03   -0.21201E-03  5768   0.218E-01    0.422E-02
DAV:  23    -0.723156277057E+03   -0.22231E-03   -0.15085E-03  7224   0.136E-01    0.354E-02
DAV:  24    -0.723156287740E+03   -0.10682E-04   -0.84737E-04  5040   0.133E-01    0.332E-02
DAV:  25    -0.723156723124E+03   -0.43538E-03   -0.13471E-03  5376   0.153E-01    0.277E-02
DAV:  26    -0.723156782663E+03   -0.59539E-04   -0.19211E-03  7040   0.169E-01    0.261E-02
DAV:  27    -0.723157199865E+03   -0.41720E-03   -0.80033E-04  5752   0.120E-01    0.188E-02
DAV:  28    -0.723157439022E+03   -0.23916E-03   -0.44347E-04  4688   0.100E-01    0.163E-02
DAV:  29    -0.723157993264E+03   -0.55424E-03   -0.39884E-04  5160   0.828E-02    0.149E-02
DAV:  30    -0.723158230589E+03   -0.23732E-03   -0.29050E-04  4624   0.958E-02    0.129E-02
DAV:  31    -0.723158546999E+03   -0.31641E-03   -0.35503E-04  4816   0.898E-02    0.122E-02
DAV:  32    -0.723158768120E+03   -0.22112E-03   -0.25403E-04  4608   0.903E-02    0.109E-02
DAV:  33    -0.723158956187E+03   -0.18807E-03   -0.19557E-04  4400   0.889E-02    0.110E-02
DAV:  34    -0.723159050957E+03   -0.94770E-04   -0.21024E-04  4632   0.782E-02    0.875E-03
DAV:  35    -0.723159067187E+03   -0.16230E-04   -0.83500E-05  4048   0.808E-02
   1 F= -.72315907E+03 E0= -.72315907E+03  d E =-.224758E-31  mag=     4.0000

  FREE ENERGIE OF THE ION-ELECTRON SYSTEM (eV)
  ---------------------------------------------------
  free  energy   TOTEN  =      -723.15906719 eV

  energy  without entropy=     -723.15906719  energy(sigma->0) =     -723.15906719

 dipolmoment           0.000000      0.000000     -0.476109 electrons x Angstroem

 POSITION                                       TOTAL-FORCE (eV/Angst)
 -----------------------------------------------------------------------------------
      9.62198      4.18901     18.13332        -0.055624     -0.046191     -0.074358
     10.78815      5.06646     18.91363        -0.024615     -0.000650     -0.070860
      9.67833      5.83245     17.97536         0.006906      0.003636     -0.054875
     10.25491      4.99185     18.05009         0.012524     -0.036230      0.139087
      9.68095      4.74092      7.44431        -0.161567      0.961748      1.352938
      7.72405      6.29599      8.70679        -0.564551      0.072429      0.482077
      0.63316      1.33419      8.54540         0.688672      0.071422      1.085622
     11.14358      5.15373      9.62427        -0.101481      0.215485     -0.178999
      4.75377      5.94059      9.02920         0.071204     -0.124468      0.065648
      7.21904      1.56332      9.39158         0.056396     -0.680718      0.142658
      6.10336      8.49830      9.68682        -0.015534     -0.494933      0.028499
      8.60279      4.12919      9.90714        -0.351157      0.002016      0.003628
      9.98897      7.44758      8.75487         0.281123      0.505033      0.824845
      5.75262      3.63529     10.24524        -0.196457      0.229833     -0.066731
      3.14124      2.55228      9.59973         0.055490      0.336391      0.074591
     12.08263      8.03845     10.76276        -0.298632      0.102863     -0.085051
      6.54286      6.21249     11.10598        -0.009458      0.133736      0.243064
      5.86674      0.02280     11.40877         0.527774     -0.664246     -1.456036
      9.95813      1.66857     11.43238         1.327343     -0.440079     -1.491828
      3.51669      4.52698     11.78727        -0.120979      0.307725      0.083369
      7.50960      2.57774     12.08531        -0.645210      0.423998     -1.418960
      6.79815      8.52119     12.64708         0.970296      1.024926     -0.042659
      4.44537      7.15479     12.75351        -1.085784      0.200428      0.004046
      9.75625      4.08082     12.83380         0.303975      0.941580      0.311770
     10.96759      6.65279     13.01826        -0.052867     -0.033690      0.028769
      4.51519      2.31593     13.08363        -0.014566     -0.465718     -0.127073
      8.55805      0.27214     13.30736        -0.302709     -0.929864     -0.151918
      8.14334      6.20959     13.37716         1.277649     -0.245164     -0.044953
      5.70797      4.83032     13.40216        -0.601762     -0.860378      0.092476
      1.43943      1.77939     14.01468         1.149736     -0.379394      1.743674
      9.22099      8.83655     14.33195         0.120330     -0.175374     -0.644908
      3.24039      4.39370     14.58870        -0.620788      0.354151      0.764747
      8.34023      2.72079     14.75867        -0.899821      0.252024      1.110691
      6.08997      7.04698     14.99231         0.440414     -0.108360     -0.062523
      9.95293      5.33448     15.34405         0.176236      0.070692     -0.040877
      3.47921      0.80435     15.65564         0.456330     -0.131667      0.066709
      5.94943      2.09745     16.33491        -0.533256     -0.598233      0.193118
      3.09671      6.21812     16.77981        -0.157003     -0.041423     -0.023325
      0.77633      0.24612     16.28786        -0.251059     -0.237226      0.265404
      7.07968      4.79810     16.38931        -0.016444      0.206208      0.095495
      2.03709      2.90148     16.57596         0.002594      0.344954      0.184337
      8.24942      7.48434     16.93491         0.481138      0.472900      0.119658
     10.95452      8.54965     16.62454        -0.338130      0.025407     -0.024920
      8.40778      2.69336     17.44932         0.463228     -0.130107      0.580201
      5.62412      6.88011     17.57358        -0.433392      0.180099      0.480381
     12.59916      8.24860     18.66812        -0.084296      0.076609      0.378725
      9.54779      5.43111      8.87886         0.102245     -0.879020     -1.102870
      6.29481      6.73563      9.55243         0.191874      0.100778      0.034595
      7.32034      3.07291     10.44807         0.201571     -0.180367      0.299042
     12.25266      7.77847     12.54843         1.076846      0.593884     -0.066427
      6.29497      6.66875     13.04333        -0.141922      0.124529      0.556615
      9.13135      2.18547     13.09180         0.089010     -0.048932     -0.336749
      4.25621      4.03802     13.22282         0.991605      0.260107     -0.621594
      9.69040      5.55928     13.57086        -1.212068     -0.408379     -0.656891
      1.90173      1.38375     15.61366        -0.500221      0.229989     -0.919770
      7.44338      3.05611     16.23004         0.609670      0.183583     -1.361404
      6.75797      6.56629     16.48918        -0.360628     -0.334868     -1.073792
     12.52041      8.06044     17.11202         0.613889     -0.028610     -0.360254
     10.57643      8.74146      9.90101         0.079143     -0.000542     -0.235182
      1.71307      1.29772      9.90759        -1.509213      0.103394     -0.252097
      4.77928      0.45405     12.84606        -1.124473     -0.089104      1.397908
      2.15594      4.75876     16.13773         0.063419     -0.211051     -0.091130
      3.71055      4.43267      9.78918        -0.082494     -0.167872      0.204969
      5.46055      0.18632     16.27289        -0.020467      0.060301     -0.300342
 -----------------------------------------------------------------------------------
    total drift:                                0.009552     -0.018021      0.033427
```

For NH₃ alone:

```
  FREE ENERGIE OF THE ION-ELECTRON SYSTEM (eV)
  ---------------------------------------------------
  free  energy   TOTEN  =       -20.19720939 eV

  energy  without entropy=      -20.19720939  energy(sigma->0) =      -20.19720939
```

So E = −723.1591 − (−701.2651) − (−20.1972) = −1.697 eV, against PET-MAD's −1.652. The largest force on the molecule's atoms is 0.14 eV/Å.

With H₂O:

```
       N       E                     dE             d eps       ncg     rms          rms(c)
DAV:   1    -0.718539273179E+03   -0.71854E+03   -0.13083E+01  9052   0.288E+01    0.312E+01
DAV:   2    -0.717853863391E+03    0.68541E+00   -0.17812E+00  9552   0.152E+01    0.232E+01
DAV:   3    -0.717822068886E+03    0.31795E-01   -0.63832E-01  9856   0.665E+00    0.677E+00
DAV:   4    -0.717834023869E+03   -0.11955E-01   -0.25671E-01  9856   0.406E+00    0.160E+00
DAV:   5    -0.717824937353E+03    0.90865E-02   -0.59341E-02  9824   0.208E+00    0.105E+00
DAV:   6    -0.717826897720E+03   -0.19604E-02   -0.29171E-02  9832   0.997E-01    0.116E+00
DAV:   7    -0.717828663515E+03   -0.17658E-02   -0.80015E-03  9808   0.680E-01    0.632E-01
DAV:   8    -0.717831709108E+03   -0.30456E-02   -0.97625E-03  9648   0.701E-01    0.554E-01
DAV:   9    -0.717831575031E+03    0.13408E-03   -0.43576E-03  9432   0.434E-01    0.783E-01
DAV:  10    -0.717831791715E+03   -0.21668E-03   -0.16591E-03  8000   0.279E-01    0.556E-01
DAV:  11    -0.717832328046E+03   -0.53633E-03   -0.93879E-04  6504   0.173E-01    0.260E-01
DAV:  12    -0.717833076281E+03   -0.74824E-03   -0.80087E-04  5504   0.172E-01    0.153E-01
DAV:  13    -0.717834069603E+03   -0.99332E-03   -0.16465E-03  6904   0.193E-01    0.141E-01
DAV:  14    -0.717834602587E+03   -0.53298E-03   -0.72182E-04  5816   0.160E-01    0.127E-01
DAV:  15    -0.717835341473E+03   -0.73889E-03   -0.65294E-04  4824   0.138E-01    0.106E-01
DAV:  16    -0.717837148788E+03   -0.18073E-02   -0.51224E-03  7920   0.320E-01    0.144E-01
DAV:  17    -0.717837816729E+03   -0.66794E-03   -0.20873E-03  6856   0.192E-01    0.161E-01
DAV:  18    -0.717838566990E+03   -0.75026E-03   -0.23594E-03  6328   0.218E-01    0.122E-01
DAV:  19    -0.717839172647E+03   -0.60566E-03   -0.34168E-03  7528   0.224E-01    0.710E-02
DAV:  20    -0.717839508525E+03   -0.33588E-03   -0.15329E-03  6672   0.155E-01    0.622E-02
DAV:  21    -0.717839843306E+03   -0.33478E-03   -0.33050E-03  6360   0.247E-01    0.583E-02
DAV:  22    -0.717840155673E+03   -0.31237E-03   -0.26116E-03  7536   0.188E-01    0.595E-02
DAV:  23    -0.717840244309E+03   -0.88636E-04   -0.21954E-03  6736   0.189E-01    0.923E-02
DAV:  24    -0.717840469427E+03   -0.22512E-03   -0.14305E-03  6440   0.141E-01    0.669E-02
DAV:  25    -0.717840609530E+03   -0.14010E-03   -0.16003E-03  5312   0.166E-01    0.339E-02
DAV:  26    -0.717840950289E+03   -0.34076E-03   -0.10244E-03  6080   0.121E-01    0.198E-02
DAV:  27    -0.717841020636E+03   -0.70347E-04   -0.64799E-04  4808   0.126E-01    0.193E-02
DAV:  28    -0.717841169282E+03   -0.14865E-03   -0.31453E-04  4512   0.895E-02    0.198E-02
DAV:  29    -0.717841244299E+03   -0.75017E-04   -0.23962E-04  4344   0.902E-02    0.204E-02
DAV:  30    -0.717841367482E+03   -0.12318E-03   -0.27301E-04  4760   0.787E-02    0.185E-02
DAV:  31    -0.717841504651E+03   -0.13717E-03   -0.26788E-04  4672   0.838E-02    0.152E-02
DAV:  32    -0.717841546461E+03   -0.41810E-04   -0.18058E-04  4368   0.795E-02
   1 F= -.71784155E+03 E0= -.71784155E+03  d E =-.340696E-49  mag=     4.0000

  FREE ENERGIE OF THE ION-ELECTRON SYSTEM (eV)
  ---------------------------------------------------
  free  energy   TOTEN  =      -717.84154646 eV

  energy  without entropy=     -717.84154646  energy(sigma->0) =     -717.84154646

 dipolmoment           0.000000      0.000000     -0.230958 electrons x Angstroem

 POSITION                                       TOTAL-FORCE (eV/Angst)
 -----------------------------------------------------------------------------------
      9.56006      3.98212     17.90301        -0.029954     -0.067913     -0.046493
      9.69682      5.54925     18.05509         0.005991      0.028743     -0.005399
      9.68095      4.74092      7.44431        -0.161487      0.962429      1.350808
      7.72405      6.29599      8.70679        -0.566095      0.073235      0.481926
      0.63316      1.33419      8.54540         0.689883      0.069780      1.083859
     11.14358      5.15373      9.62427        -0.097449      0.214106     -0.177576
      4.75377      5.94059      9.02920         0.071274     -0.125601      0.064985
      7.21904      1.56332      9.39158         0.055999     -0.680278      0.142852
      6.10336      8.49830      9.68682        -0.013944     -0.496717      0.029412
      8.60279      4.12919      9.90714        -0.352712      0.000519      0.002636
      9.98897      7.44758      8.75487         0.280941      0.505371      0.823817
      5.75262      3.63529     10.24524        -0.200966      0.230269     -0.064693
      3.14124      2.55228      9.59973         0.057904      0.338103      0.077240
     12.08263      8.03845     10.76276        -0.300309      0.105430     -0.090316
      6.54286      6.21249     11.10598        -0.010743      0.134753      0.244867
      5.86674      0.02280     11.40877         0.521218     -0.659092     -1.452112
      9.95813      1.66857     11.43238         1.320048     -0.439343     -1.494576
      3.51669      4.52698     11.78727        -0.108604      0.299956      0.103075
      7.50960      2.57774     12.08531        -0.652250      0.426940     -1.410881
      6.79815      8.52119     12.64708         0.969950      1.013371     -0.039364
      4.44537      7.15479     12.75351        -1.050304      0.192337      0.021339
      9.75625      4.08082     12.83380         0.299385      0.921221      0.298120
     10.96759      6.65279     13.01826        -0.016768     -0.001368     -0.000159
      4.51519      2.31593     13.08363        -0.008864     -0.435105     -0.117310
      8.55805      0.27214     13.30736        -0.304362     -0.939352     -0.166029
      8.14334      6.20959     13.37716         1.214691     -0.222537     -0.052894
      5.70797      4.83032     13.40216        -0.608939     -0.853956      0.085767
      1.43943      1.77939     14.01468         1.165211     -0.477376      1.756528
      9.22099      8.83655     14.33195         0.163796     -0.194565     -0.673562
      3.24039      4.39370     14.58870        -0.726438      0.405441      0.878884
      8.34023      2.72079     14.75867        -1.024717      0.322920      1.237279
      6.08997      7.04698     14.99231         0.402757     -0.074793     -0.187167
      9.95293      5.33448     15.34405         0.219873      0.080511     -0.312410
      3.49121      0.76269     15.65828         0.496696     -0.118729      0.051775
      6.01123      2.03226     16.38814        -0.525201     -0.602079      0.171305
      3.04868      6.14347     16.86129        -0.159961     -0.071505     -0.043742
      0.76980      0.22905     16.28476        -0.265032     -0.259737      0.254473
      6.98914      4.77753     16.36606        -0.009424      0.151261      0.077775
      2.05907      2.85185     16.56706        -0.014083      0.381320      0.160694
      8.23169      7.43597     16.93861         0.439984      0.473290      0.102915
     10.98032      8.47957     16.61186        -0.388122      0.028534     -0.074402
      8.46595      2.80407     17.44998         0.427139     -0.079113      0.501811
      5.54606      6.91931     17.53449        -0.422714      0.176746      0.428488
     12.58998      8.26345     18.67874        -0.054835      0.093654      0.324360
     10.21494      4.73918     17.94219        -0.005194      0.009651      0.041298
      9.54779      5.43111      8.87886         0.103120     -0.878722     -1.103072
      6.29481      6.73563      9.55243         0.193416      0.101050      0.032698
      7.32034      3.07291     10.44807         0.206727     -0.178901      0.297364
     12.25266      7.77847     12.54843         1.022584      0.594154     -0.040525
      6.29497      6.66875     13.04333        -0.109390      0.101844      0.449430
      9.13135      2.18547     13.09180         0.194792     -0.090683     -0.382697
      4.25621      4.03802     13.22282         0.967886      0.259208     -0.650381
      9.69040      5.55928     13.57086        -1.130901     -0.423374     -0.474320
      1.91156      1.34351     15.60698        -0.499021      0.252543     -0.921712
      7.44698      3.05803     16.22853         0.593252      0.165171     -1.267173
      6.71578      6.55835     16.49220        -0.333119     -0.300723     -1.000134
      3.19227      8.00906     17.13520         0.672016     -0.053832     -0.289402
     10.57643      8.74146      9.90101         0.083159     -0.004704     -0.233941
      1.71307      1.29772      9.90759        -1.514766      0.108502     -0.245288
      4.77928      0.45405     12.84606        -1.117260     -0.120889      1.462227
      2.14844      4.71221     16.14091         0.062606     -0.282395      0.043300
      3.71055      4.43267      9.78918        -0.084305     -0.168752      0.196120
      5.48351      0.12714     16.28262        -0.034066      0.079771     -0.261700
 -----------------------------------------------------------------------------------
    total drift:                               -0.005402     -0.007940      0.050800
```

For H₂O alone:

```
  FREE ENERGIE OF THE ION-ELECTRON SYSTEM (eV)
  ---------------------------------------------------
  free  energy   TOTEN  =       -15.06444121 eV

  energy  without entropy=      -15.06444121  energy(sigma->0) =      -15.06444121
```

So E = −717.8415 − (−701.2651) − (−15.0644) = −1.512 eV, against PET-MAD's −1.460. The largest force on the molecule's atoms is 0.09 eV/Å.

With H₂O, split:

```
       N       E                     dE             d eps       ncg     rms          rms(c)
DAV:   1    -0.720416270486E+03   -0.72042E+03   -0.16972E+01  9184   0.434E+01    0.327E+01
DAV:   2    -0.717458584262E+03    0.29577E+01   -0.10351E+01  9520   0.305E+01    0.222E+01
DAV:   3    -0.717566425223E+03   -0.10784E+00   -0.13649E+00  9840   0.103E+01    0.136E+01
DAV:   4    -0.717509719515E+03    0.56706E-01   -0.79533E-01  9824   0.682E+00    0.251E+00
DAV:   5    -0.717514699262E+03   -0.49797E-02   -0.27607E-01  9632   0.496E+00    0.143E+00
DAV:   6    -0.717512151802E+03    0.25475E-02   -0.75822E-02  9848   0.203E+00    0.963E-01
DAV:   7    -0.717513380206E+03   -0.12284E-02   -0.24694E-02  9744   0.111E+00    0.922E-01
DAV:   8    -0.717514347334E+03   -0.96713E-03   -0.85054E-03  9672   0.734E-01    0.535E-01
DAV:   9    -0.717514705455E+03   -0.35812E-03   -0.12311E-02  9736   0.114E+00    0.445E-01
DAV:  10    -0.717515303353E+03   -0.59790E-03   -0.92744E-03  9272   0.550E-01    0.540E-01
DAV:  11    -0.717515940302E+03   -0.63695E-03   -0.26175E-03  8328   0.339E-01    0.438E-01
DAV:  12    -0.717517417932E+03   -0.14776E-02   -0.18615E-03  6696   0.307E-01    0.253E-01
DAV:  13    -0.717519393286E+03   -0.19754E-02   -0.28242E-03  7984   0.279E-01    0.182E-01
DAV:  14    -0.717521184657E+03   -0.17914E-02   -0.20625E-03  7408   0.248E-01    0.191E-01
DAV:  15    -0.717524184484E+03   -0.29998E-02   -0.40746E-03  7872   0.337E-01    0.170E-01
DAV:  16    -0.717525753149E+03   -0.15687E-02   -0.33005E-03  7568   0.243E-01    0.170E-01
DAV:  17    -0.717527783755E+03   -0.20306E-02   -0.37021E-03  7488   0.284E-01    0.144E-01
DAV:  18    -0.717530331189E+03   -0.25474E-02   -0.10607E-02  8672   0.471E-01    0.141E-01
DAV:  19    -0.717530797504E+03   -0.46632E-03   -0.31782E-03  7768   0.242E-01    0.125E-01
DAV:  20    -0.717532293067E+03   -0.14956E-02   -0.65876E-03  7744   0.414E-01    0.113E-01
DAV:  21    -0.717533660535E+03   -0.13675E-02   -0.12005E-02  8544   0.496E-01    0.124E-01
DAV:  22    -0.717534519005E+03   -0.85847E-03   -0.43356E-03  7992   0.241E-01    0.130E-01
DAV:  23    -0.717535103958E+03   -0.58495E-03   -0.18970E-03  6656   0.165E-01    0.773E-02
DAV:  24    -0.717535603121E+03   -0.49916E-03   -0.51771E-03  7376   0.338E-01    0.105E-01
DAV:  25    -0.717536269151E+03   -0.66603E-03   -0.18706E-03  6696   0.195E-01    0.821E-02
DAV:  26    -0.717536553272E+03   -0.28412E-03   -0.24911E-03  6304   0.260E-01    0.834E-02
DAV:  27    -0.717536986678E+03   -0.43341E-03   -0.19655E-03  6976   0.167E-01    0.720E-02
DAV:  28    -0.717537305547E+03   -0.31887E-03   -0.94753E-04  5720   0.118E-01    0.635E-02
DAV:  29    -0.717537739004E+03   -0.43346E-03   -0.20242E-03  5672   0.203E-01    0.604E-02
DAV:  30    -0.717537961010E+03   -0.22201E-03   -0.20990E-03  7400   0.173E-01    0.608E-02
DAV:  31    -0.717538194778E+03   -0.23377E-03   -0.60279E-04  5720   0.121E-01    0.436E-02
DAV:  32    -0.717538445192E+03   -0.25041E-03   -0.13337E-03  5424   0.199E-01    0.380E-02
DAV:  33    -0.717538595926E+03   -0.15073E-03   -0.64495E-04  5680   0.955E-02    0.261E-02
DAV:  34    -0.717538685261E+03   -0.89336E-04   -0.30957E-04  4560   0.993E-02    0.261E-02
DAV:  35    -0.717538748676E+03   -0.63415E-04   -0.20108E-04  4384   0.710E-02    0.198E-02
DAV:  36    -0.717538823174E+03   -0.74498E-04   -0.26409E-04  4576   0.980E-02    0.168E-02
DAV:  37    -0.717538869424E+03   -0.46249E-04   -0.24338E-04  4800   0.733E-02
   1 F= -.71753887E+03 E0= -.71753887E+03  d E =-.251396E-14  mag=     4.0000

  FREE ENERGIE OF THE ION-ELECTRON SYSTEM (eV)
  ---------------------------------------------------
  free  energy   TOTEN  =      -717.53886942 eV

  energy  without entropy=     -717.53886942  energy(sigma->0) =     -717.53886942

 dipolmoment           0.000000      0.000000     -0.092160 electrons x Angstroem

 POSITION                                       TOTAL-FORCE (eV/Angst)
 -----------------------------------------------------------------------------------
      2.98699      5.75317     18.45090         0.032403      0.032534     -0.043174
     10.00685      2.98609     16.98821        -0.136631     -0.083992      0.020195
      9.68095      4.74092      7.44431        -0.161322      0.959989      1.348122
      7.72405      6.29599      8.70679        -0.549366      0.085613      0.483246
      0.63316      1.33419      8.54540         0.692963      0.070207      1.089466
     11.14358      5.15373      9.62427        -0.087459      0.211267     -0.183493
      4.75377      5.94059      9.02920         0.087491     -0.117164      0.071083
      7.21904      1.56332      9.39158         0.060391     -0.647313      0.145701
      6.10336      8.49830      9.68682        -0.012523     -0.467832      0.026821
      8.60279      4.12919      9.90714        -0.365733     -0.015998      0.002756
      9.98897      7.44758      8.75487         0.278353      0.498226      0.817788
      5.75262      3.63529     10.24524        -0.195569      0.223439     -0.070631
      3.14124      2.55228      9.59973         0.052067      0.332030      0.072267
     12.08263      8.03845     10.76276        -0.306413      0.113873     -0.099105
      6.54286      6.21249     11.10598         0.016465      0.152243      0.177968
      5.86674      0.02280     11.40877         0.559001     -0.667970     -1.494179
      9.95813      1.66857     11.43238         1.315605     -0.429745     -1.423437
      3.51669      4.52698     11.78727        -0.119109      0.321029      0.094072
      7.50960      2.57774     12.08531        -0.617448      0.410067     -1.365646
      6.79815      8.52119     12.64708         0.997429      1.111214     -0.024453
      4.44537      7.15479     12.75351        -1.076022      0.197065     -0.064990
      9.75625      4.08082     12.83380         0.298920      0.806809      0.262746
     10.96759      6.65279     13.01826        -0.007089      0.002366     -0.059058
      4.51519      2.31593     13.08363        -0.025324     -0.385910     -0.131192
      8.55805      0.27214     13.30736        -0.287603     -0.841274     -0.072199
      8.14334      6.20959     13.37716         1.172115     -0.203644     -0.121203
      5.70797      4.83032     13.40216        -0.752468     -0.935781      0.035702
      1.43943      1.77939     14.01468         0.844897     -0.347111      1.064451
      9.22099      8.83655     14.33195        -0.068062      0.112251     -0.088761
      3.24039      4.39370     14.58870        -0.346937     -0.157496      1.059424
      8.34023      2.72079     14.75867        -0.781426      0.232962      0.835325
      6.08997      7.04698     14.99231         0.338071      0.163912     -0.230008
      9.95293      5.33448     15.34405         0.057798      0.286449      0.251509
      3.50534      1.10583     15.68729         0.456758     -0.056787      0.095550
      5.95165      2.29080     16.31745        -0.622171     -0.502658      0.203380
      2.98197      6.78016     15.95326        -0.144422     -0.029505      0.042257
      0.83480      0.36098     16.38795        -0.144508     -0.088234      0.154493
      7.22542      4.86674     16.29623         0.027472      0.131285      0.069396
      1.58238      3.03495     16.52121         0.101527      0.154178      0.064992
      8.15599      7.70379     16.91585         0.540171      0.596137      0.162528
     10.85727      8.94803     16.76134        -0.418675      0.089465     -0.004261
      8.55688      2.77139     17.40006         0.419868     -0.115015      0.425358
      5.64977      6.71130     17.57713        -0.359327      0.065296      0.380898
      3.18497      7.82841     18.48012        -0.059224     -0.123728      0.249832
      2.59255      5.01985     17.94561        -0.110663     -0.054560     -0.101835
      9.54779      5.43111      8.87886         0.106429     -0.867160     -1.097149
      6.29481      6.73563      9.55243         0.134181      0.057692      0.019508
      7.32034      3.07291     10.44807         0.204775     -0.161065      0.276271
     12.25266      7.77847     12.54843         1.068331      0.418957      0.060053
      6.29497      6.66875     13.04333        -0.121135      0.086740      0.897809
      9.13135      2.18547     13.09180         0.010099      0.044561     -0.672725
      4.25621      4.03802     13.22282         1.363802      0.199324     -0.849637
      9.69040      5.55928     13.57086        -1.231936     -0.425251     -0.202512
      1.87117      1.48185     15.60984        -0.572825      0.222010     -0.819667
      7.49714      3.13684     16.21715         0.718731      0.108655     -1.192934
      6.80745      6.60937     16.48810        -0.461455     -0.281999     -1.011068
     12.39046      8.27105     16.96765         0.516096     -0.092426     -0.284681
     10.57643      8.74146      9.90101         0.070802     -0.026245     -0.203094
      1.71307      1.29772      9.90759        -1.486783      0.091809     -0.274502
      4.77928      0.45405     12.84606        -1.089622     -0.160552      1.170489
      2.28686      5.05677     16.08656         0.192606     -0.018695      0.136348
      3.71055      4.43267      9.78918        -0.089815     -0.161920      0.214627
      5.38126      0.39089     16.25481         0.073449     -0.122624     -0.296840
 -----------------------------------------------------------------------------------
    total drift:                                0.006099     -0.012159     -0.032842
```

So E = −717.5389 − (−701.2651) − (−15.0644) = −1.209 eV, against PET-MAD's −1.220. The largest force on the molecule's atoms is 0.16 eV/Å.

With CO₂:

```
       N       E                     dE             d eps       ncg     rms          rms(c)
DAV:   1    -0.730192660987E+03   -0.73019E+03   -0.24762E+01  9136   0.412E+01    0.352E+01
DAV:   2    -0.726367396854E+03    0.38253E+01   -0.21229E+01  9376   0.352E+01    0.239E+01
DAV:   3    -0.726686896398E+03   -0.31950E+00   -0.22840E+00  9808   0.118E+01    0.170E+01
DAV:   4    -0.726841753620E+03   -0.15486E+00   -0.15791E+00  9776   0.106E+01    0.400E+00
DAV:   5    -0.726861545258E+03   -0.19792E-01   -0.47486E-01  9952   0.592E+00    0.241E+00
DAV:   6    -0.726871734698E+03   -0.10189E-01   -0.13583E-01  9976   0.257E+00    0.129E+00
DAV:   7    -0.726881139076E+03   -0.94044E-02   -0.64108E-02  9976   0.167E+00    0.104E+00
DAV:   8    -0.726885494310E+03   -0.43552E-02   -0.22463E-02  9888   0.107E+00    0.833E-01
DAV:   9    -0.726890568481E+03   -0.50742E-02   -0.13123E-02  9840   0.671E-01    0.547E-01
DAV:  10    -0.726895086089E+03   -0.45176E-02   -0.19976E-02  9904   0.872E-01    0.305E-01
DAV:  11    -0.726896892389E+03   -0.18063E-02   -0.89860E-03  9536   0.559E-01    0.363E-01
DAV:  12    -0.726898523625E+03   -0.16312E-02   -0.36774E-03  8040   0.332E-01    0.249E-01
DAV:  13    -0.726899681907E+03   -0.11583E-02   -0.21187E-03  7480   0.216E-01    0.236E-01
DAV:  14    -0.726902120657E+03   -0.24387E-02   -0.30586E-03  7688   0.233E-01    0.218E-01
DAV:  15    -0.726906939146E+03   -0.48185E-02   -0.11315E-02  8832   0.399E-01    0.203E-01
DAV:  16    -0.726908177269E+03   -0.12381E-02   -0.30956E-03  7440   0.209E-01    0.188E-01
DAV:  17    -0.726912343594E+03   -0.41663E-02   -0.11947E-02  8992   0.406E-01    0.177E-01
DAV:  18    -0.726915935552E+03   -0.35920E-02   -0.17002E-02  8616   0.481E-01    0.162E-01
DAV:  19    -0.726916938364E+03   -0.10028E-02   -0.35642E-03  8152   0.232E-01    0.132E-01
DAV:  20    -0.726918696572E+03   -0.17582E-02   -0.24286E-02  8976   0.632E-01    0.148E-01
DAV:  21    -0.726919842947E+03   -0.11464E-02   -0.48397E-03  8392   0.255E-01    0.100E-01
DAV:  22    -0.726920216893E+03   -0.37395E-03   -0.97591E-03  8112   0.446E-01    0.103E-01
DAV:  23    -0.726921036333E+03   -0.81944E-03   -0.46852E-03  8296   0.243E-01    0.669E-02
DAV:  24    -0.726921507479E+03   -0.47115E-03   -0.18952E-03  6776   0.169E-01    0.544E-02
DAV:  25    -0.726921718867E+03   -0.21139E-03   -0.19514E-03  5912   0.154E-01    0.518E-02
DAV:  26    -0.726922267565E+03   -0.54870E-03   -0.12474E-03  6472   0.127E-01    0.348E-02
DAV:  27    -0.726922482088E+03   -0.21452E-03   -0.20608E-03  6144   0.178E-01    0.327E-02
DAV:  28    -0.726922876639E+03   -0.39455E-03   -0.14141E-03  6600   0.140E-01    0.206E-02
DAV:  29    -0.726923290752E+03   -0.41411E-03   -0.61050E-04  5792   0.108E-01    0.160E-02
DAV:  30    -0.726923330163E+03   -0.39410E-04   -0.57271E-04  4976   0.121E-01
   1 F= -.72692333E+03 E0= -.72692333E+03  d E =-.748063E-48  mag=     4.0000

  FREE ENERGIE OF THE ION-ELECTRON SYSTEM (eV)
  ---------------------------------------------------
  free  energy   TOTEN  =      -726.92333016 eV

  energy  without entropy=     -726.92333016  energy(sigma->0) =     -726.92333016

 dipolmoment           0.000000      0.000000     -0.306263 electrons x Angstroem

 POSITION                                       TOTAL-FORCE (eV/Angst)
 -----------------------------------------------------------------------------------
      9.84709      4.38434     19.04928        -0.105325     -0.108337     -0.076248
      9.68095      4.74092      7.44431        -0.160355      0.962290      1.351388
      7.72405      6.29599      8.70679        -0.551712      0.084206      0.484642
      0.63316      1.33419      8.54540         0.688444      0.070407      1.079640
     11.14358      5.15373      9.62427        -0.068196      0.209330     -0.161582
      4.75377      5.94059      9.02920         0.071705     -0.122686      0.076695
      7.21904      1.56332      9.39158         0.055621     -0.680029      0.140005
      6.10336      8.49830      9.68682        -0.007125     -0.496605      0.026660
      8.60279      4.12919      9.90714        -0.334394      0.014260     -0.004626
      9.98897      7.44758      8.75487         0.279278      0.494685      0.820145
      5.75262      3.63529     10.24524        -0.245385      0.240088     -0.066600
      3.14124      2.55228      9.59973         0.072009      0.361544      0.078484
     12.08263      8.03845     10.76276        -0.294969      0.096327     -0.079822
      6.54286      6.21249     11.10598         0.018195      0.144097      0.190259
      5.86674      0.02280     11.40877         0.557739     -0.668503     -1.491415
      9.95813      1.66857     11.43238         1.345035     -0.449972     -1.541786
      3.51669      4.52698     11.78727        -0.078863      0.306971      0.214848
      7.50960      2.57774     12.08531        -0.663743      0.438016     -1.462017
      6.79815      8.52119     12.64708         1.008863      1.026874     -0.060942
      4.44537      7.15479     12.75351        -0.921101      0.136549      0.040180
      9.75625      4.08082     12.83380         0.318428      0.964523      0.307836
     10.96759      6.65279     13.01826        -0.032086     -0.049145      0.028298
      4.51519      2.31593     13.08363        -0.042931     -0.222203     -0.102639
      8.55805      0.27214     13.30736        -0.286459     -0.987662     -0.194533
      8.14334      6.20959     13.37716         1.124728     -0.234325     -0.094877
      5.70797      4.83032     13.40216        -0.732152     -0.903210      0.067085
      1.43943      1.77939     14.01468         1.112038     -0.368054      1.803910
      9.22099      8.83655     14.33195         0.067090     -0.195805     -0.685159
      3.24039      4.39370     14.58870        -0.886163      0.463805      1.080464
      8.34023      2.72079     14.75867        -0.959723      0.318115      1.118167
      6.08997      7.04698     14.99231         0.422278     -0.087299     -0.152219
      9.95293      5.33448     15.34405         0.283584     -0.018634      0.073052
      3.47076      0.80350     15.65126         0.512384     -0.121273      0.073178
      5.95923      2.05998     16.33831        -0.531390     -0.586581      0.198537
      3.05501      6.14035     16.84552        -0.181830     -0.171241     -0.058033
      0.77600      0.23444     16.29622        -0.353465     -0.330675      0.299703
      7.00933      4.79489     16.39605        -0.031661      0.196731      0.100854
      2.02645      2.88489     16.60203         0.011268      0.556237      0.177954
      8.19605      7.49098     16.94119         0.472315      0.492798      0.112397
     10.98116      8.49126     16.59243        -0.314374     -0.000441     -0.053497
      8.39511      2.71248     17.44311         0.513576     -0.177796      0.651233
      5.53290      6.91729     17.53396        -0.518682      0.172784      0.500365
     12.57034      8.24182     18.67253        -0.065624      0.116928      0.409520
     10.29198      4.91808     18.10646         0.035361      0.095601      0.008756
      9.42819      3.91659     20.00951        -0.014632     -0.020229      0.068560
      9.54779      5.43111      8.87886         0.087012     -0.879513     -1.102751
      6.29481      6.73563      9.55243         0.149576      0.081419      0.009737
      7.32034      3.07291     10.44807         0.220203     -0.196011      0.326367
     12.25266      7.77847     12.54843         0.975388      0.696309     -0.058025
      6.29497      6.66875     13.04333        -0.093802      0.097932      0.644483
      9.13135      2.18547     13.09180         0.095861     -0.049369     -0.144811
      4.25621      4.03802     13.22282         1.327810      0.083141     -1.084617
      9.69040      5.55928     13.57086        -1.228083     -0.419044     -0.576284
      1.89416      1.36637     15.61971        -0.508979      0.156800     -1.042033
      7.42886      3.06133     16.23221         0.625581      0.141770     -1.496911
      6.71729      6.56913     16.50391        -0.307306     -0.283708     -1.147591
      3.18374      8.00520     17.12691         0.719861      0.064567     -0.362124
     10.57643      8.74146      9.90101         0.072363      0.011273     -0.214996
      1.71307      1.29772      9.90759        -1.546139      0.108059     -0.215646
      4.77928      0.45405     12.84606        -1.134570     -0.212046      1.532188
      2.16449      4.71440     16.10405         0.109443     -0.295893     -0.151337
      3.71055      4.43267      9.78918        -0.077751     -0.188523      0.141321
      5.48413      0.14794     16.28551        -0.074069      0.120376     -0.353787
 -----------------------------------------------------------------------------------
    total drift:                               -0.005246     -0.004718      0.039156
```

For CO₂ alone:

```
  FREE ENERGIE OF THE ION-ELECTRON SYSTEM (eV)
  ---------------------------------------------------
  free  energy   TOTEN  =       -25.19075556 eV

  energy  without entropy=      -25.19075556  energy(sigma->0) =      -25.19075556
```

So E = −726.9233 − (−701.2651) − (−25.1908) = −0.467 eV, against PET-MAD's −0.766. The largest force on the molecule's atoms is 0.17 eV/Å.

### Result

| Molecule | PET-MAD (eV) | DFT at that geometry, where checked (eV) | Closest contacts (Å) |
| --- | --- | --- | --- |
| NH₃ | −1.65 | −1.70 | H–O 2.04, N–Nb 2.30 |
| H₂O | −1.46 | −1.51 | H–O 1.67, O–Nb 2.21 |
| H₂O, split | −1.22 | −1.21 | H–O 1.04, O–Nb 1.88 |
| CO₂ | −0.77 | −0.47 | O–Nb 2.36, C–O 2.74 |
| CO | −0.35 |  | C–Sn 2.47, O–O 3.50 |

DFT differs from PET-MAD by −0.04, −0.05, +0.01 and +0.30 eV. The largest in size, 0.30 eV, is taken as PET-MAD's error bar for the molecules that were checked.

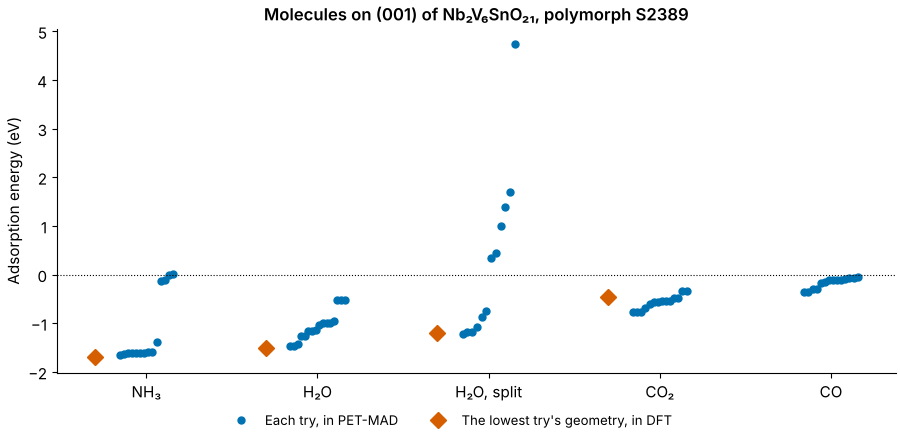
The adsorption energy at the end of each try that counts. Below zero the molecule is bound.

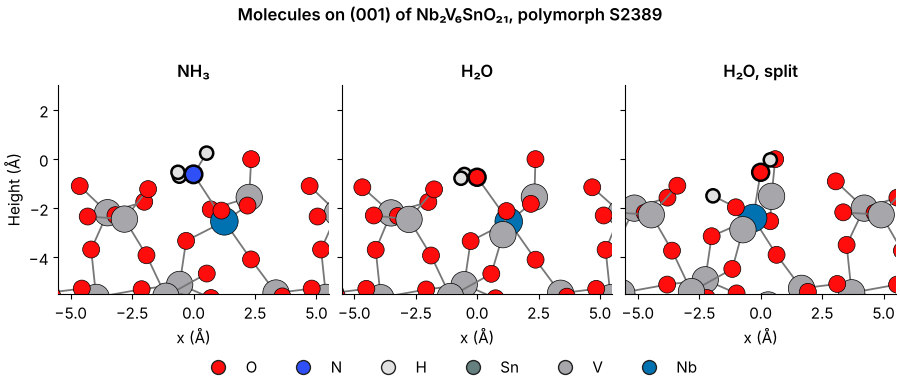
The geometries of the most strongly bound molecules in PET-MAD, seen along y, with a slice of the slab 7.2 Å deep. The molecule's atoms have heavy outlines and are drawn in front, and heights are from the face's outermost atom, which can lie outside the slice.

### Limits

These are static energies at 0 K for one molecule in each cell, with no zero-point energy or entropy. No barrier to splitting was calculated, and a search from random starts can miss the lowest site. Molecules with a spin, such as O₂, were left out, as PET-MAD has none. CO₂ was only started straight, and its lowest try stayed nearly so. Bent and bonded to the face, it might bind far more strongly. Under H₂O, split, an atom of the face moves 1.5 Å.
